# Simulated properties of Rb3Er2Cl3O12, polymorph S2

The nominal charges in Rb3Er2Cl3O12 are Rb +1, Er +3, Cl +5 and O -2. A structure search gave the polymorphs and their orderings their names. “The learned potential” is the interatomic potential of that search. Our DFT code, like VASP, is a plane-wave DFT code. These logs supplement a report on the compound, whose other calculations supply the inputs that aren't derived here.

S2, an ordered state, as relaxed in r²SCAN+rVV10 with no U, in fractional coordinates:
P1; a 6.263, b 6.307, c 20.309, α 92.9, β 94.7, γ 90.4
Rb 0.407 0.890 0.727
Rb 0.936 0.049 0.055
Rb 0.968 0.569 0.224
Rb 0.422 0.541 0.061
Rb 0.917 0.399 0.720
Rb 0.479 0.069 0.236
Er 0.399 0.426 0.856
Er 0.943 0.514 0.923
Er 0.370 0.023 0.940
Er 0.971 0.917 0.840
Cl 0.975 0.069 0.220
Cl 0.895 0.899 0.704
Cl 0.447 0.041 0.075
Cl 0.468 0.567 0.226
Cl 0.918 0.548 0.062
Cl 0.420 0.391 0.717
O 0.237 0.347 0.946
O 0.670 0.690 0.857
O 0.272 0.082 0.839
O 0.293 0.739 0.411
O 0.238 0.237 0.413
O 0.070 0.857 0.940
O 0.546 0.693 0.583
O 0.195 0.066 0.587
O 0.794 0.396 0.358
O 0.618 0.740 0.532
O 0.116 0.993 0.535
O 0.720 0.900 0.363
O 0.671 0.250 0.922
O 0.104 0.592 0.833
O 0.769 0.228 0.857
O 0.808 0.957 0.417
O 0.735 0.459 0.410
O 0.571 0.712 0.921
O 0.108 0.495 0.529
O 0.688 0.202 0.580
O 0.284 0.286 0.359
O 0.059 0.556 0.583
O 0.587 0.237 0.528
O 0.215 0.784 0.358
Rb has 1 to 4 O at 2.72–3.87 Å (uncounted ones from 3.29); Er has 5 or 6 O at 2.13–2.42 Å; O–O contacts of 1.21–1.50 Å.
By those neighbours, the Rb polyhedra share corners with one another and form isolated groups and sheets; the Er polyhedra share corners, edges and faces with one another and form sheets; no two Cl share an anion. All the bonds between cations and anions together form isolated groups and sheets.

A calculation below may use another cell or other axes, or relax the structure again.

## Magnetism of Rb3Er2Cl3O12, polymorph S2

These runs look for the magnetic ground state. They fix a Hubbard U, try several fillings of the open shells, and go on to compare spin orders where there are any to compare.

Starting structure, polymorph S2, as r²SCAN+rVV10 relaxed it
atoms  volume (Å³ an atom)
40     19.960

Our DFT code, linear response in r²SCAN+U, polymorph S2, in a first state, with U in = Er 4.0 eV, cell repeated 2×1×1
Crystal: 80 atoms, lattice volume = 1596.768 Å³
The response gave no U.

Our DFT code, linear response in r²SCAN+U, polymorph S2, in the lowest state of the search below, with U in = Er 4.0 eV, cell repeated 2×1×1
Crystal: 80 atoms, lattice volume = 1596.768 Å³
Er (atom 36 and its equivalents): n₀ = 10.9997, χ₀ = -0.0141 eV⁻¹, χ = -0.0140 eV⁻¹, U = 0.558 eV
Er (atom 37 and its equivalents): n₀ = 10.9997, χ₀ = -0.0141 eV⁻¹, χ = -0.0140 eV⁻¹, U = 0.554 eV
Er (atom 38 and its equivalents): n₀ = 11.0006, χ₀ = -0.0150 eV⁻¹, χ = -0.0149 eV⁻¹, U = 0.559 eV
Er (atom 39 and its equivalents): n₀ = 11.0007, χ₀ = -0.0150 eV⁻¹, χ = -0.0149 eV⁻¹, U = 0.550 eV

U by element, polymorph S2. The U used comes from the state before the last search, as the mean over that element's sites, and the last column is how far it moves when recalculated in that search's lowest state
element  U used (eV)  from                           change (eV)
Er       4.0          not calculated: a trial value  no usable value

Occupation-matrix control in r²SCAN+U, polymorph S2, Er with 11 electrons: 63 of 63 starts converged (its two orbital bases give 63 distinct high-spin fillings), and the lowest 10 are listed.

start                                                                              above lowest (eV an ion)  gap (eV)  moments (μB)
↑ x3 y3 z3 x(y2-z2) y(z2-x2) z(x2-y2) xyz, ↓ y3 z3 x(y2-z2) xyz                    0.0000                    0.19      O |m| 0.00 to 0.58 Er |m| 2.96 to 2.96
↑ z3 xz2 yz2 z(x2-y2) xyz x(x2-3y2) y(3x2-y2), ↓ xz2 yz2 xyz y(3x2-y2)             0.0016                    0.20      O |m| 0.00 to 0.58 Er |m| 2.96 to 2.96
↑ x3 y3 z3 x(y2-z2) y(z2-x2) z(x2-y2) xyz, ↓ x3 y3 y(z2-x2) xyz                    0.0018                    0.13      O |m| 0.00 to 0.58 Er |m| 2.96 to 2.96
↑ z3 xz2 yz2 z(x2-y2) xyz x(x2-3y2) y(3x2-y2), ↓ xz2 yz2 xyz x(x2-3y2)             0.0020                    0.18      O |m| 0.00 to 0.58 Er |m| 2.96 to 2.96
↑ x3 y3 z3 x(y2-z2) y(z2-x2) z(x2-y2) xyz, ↓ x3 y3 x(y2-z2) xyz                    0.0029                    0.15      O |m| 0.00 to 0.58 Er |m| 2.96 to 2.96
↑ z3 xz2 yz2 z(x2-y2) xyz x(x2-3y2) y(3x2-y2), ↓ xz2 xyz x(x2-3y2) y(3x2-y2)       0.0059                    0.12      O |m| 0.00 to 0.58 Er |m| 2.96 to 2.96
↑ x3 y3 z3 x(y2-z2) y(z2-x2) z(x2-y2) xyz, ↓ x3 y3 z3 z(x2-y2)                     0.0059                    0.12      O |m| 0.00 to 0.58 Er |m| 2.96 to 2.96
↑ z3 xz2 yz2 z(x2-y2) xyz x(x2-3y2) y(3x2-y2), ↓ yz2 z(x2-y2) x(x2-3y2) y(3x2-y2)  0.0098                    0.13      O |m| 0.00 to 0.58 Er |m| 2.96 to 2.96
↑ z3 xz2 yz2 z(x2-y2) xyz x(x2-3y2) y(3x2-y2), ↓ z(x2-y2) xyz x(x2-3y2) y(3x2-y2)  0.0159                    0.19      O |m| 0.00 to 0.58 Er |m| 2.96 to 2.97
↑ z3 xz2 yz2 z(x2-y2) xyz x(x2-3y2) y(3x2-y2), ↓ z3 yz2 z(x2-y2) x(x2-3y2)         0.0195                    0.16      O |m| 0.00 to 0.58 Er |m| 2.96 to 2.97

The routes to the ground state at that U, polymorph S2. Each is named for its start, which the run is free to leave. The fillings tried have the nominal charge's count of electrons, or one within an electron of it. Where none of them beat the state that the search began with, an element's lowest filling is that state's
route                          E (eV)         gap (eV)  moments (μB)
lowest of all                  -88211.37713   0.189     O |m| 0.00 to 0.58 Er -2.96,+2.96,+2.96,+2.96
each element's lowest filling  -88211.29285   0.121     O |m| 0.00 to 0.58 Er +2.97,+2.96,+2.96,+2.96
Our code's search              -88211.3693    0.29      O |m| 0.00 to 0.58 Er -2.96,+2.96,+2.96,+2.96
U-ramping                      not converged            none

Unlike fillings after relaxation of the cell and atoms in r²SCAN+U+D4, polymorph S2. The spin orders are calculated on filling 2
state      atoms  volume (Å³ an atom)  space group  E (eV)        gap (eV)  moments (μB)
filling 1  40     20.593               P1           -88213.36702  0.161     O |m| 0.00 to 0.57 Er +2.97,+2.96,+2.96,+2.96
filling 2  40     20.536               P1           -88213.42692  0.104     O |m| 0.00 to 0.57 Er +2.97,+2.96,+2.96,+2.96

The same in HSE06+D4, polymorph S2
state      E (eV)        gap (eV)  moments (μB)
filling 2  -88061.40948  1.379     O |m| 0.00 to 0.57 Er +2.96,+2.96,+2.95,+2.95
filling 1  -88061.40369  1.561     O |m| 0.00 to 0.57 Er -2.96,-2.96,-2.95,-2.95

The primitive cell to which the supercells and wavevectors below refer, and its spins, polymorph S2
a =   6.2940   0.0063  -0.0622  (Å; length 6.294)
b =  -0.0459   6.3225   0.1397  (Å; length 6.324)
c =  -1.9081  -0.6110  20.6479  (Å; length 20.745)
element  fractional position   moment (μB)
O        0.1950 0.8419 0.4072  +0.57
O        0.3686 0.3344 0.4173  +0.57
O        0.5056 0.7025 0.5864  +0.57
O        0.2094 0.1649 0.5820  -0.57
O        0.8373 0.2993 0.3561  -0.56
O        0.7374 0.8025 0.3578  +0.56
O        0.0136 0.5982 0.5268  -0.57
O        0.6970 0.2281 0.5755  +0.57
Er       0.3896 0.4457 0.8571  +2.96
Er       0.9377 0.5234 0.9247  +2.96
Er       0.3674 0.0292 0.9401  +2.96
Er       0.9594 0.9406 0.8423  +2.96

The order that is called the lowest from here on, polymorph S2
udduududdduu in 100/010/001

Heisenberg fit, E = −Σ J s·s′ over pairs of unit spins within 10.0 Å, polymorph S2: 37 orders, rms energy 193.821 meV, rms miss of an order that is left out 193.822 meV
pair   distance (Å)  pairs a cell  J (meV)         error (meV)
Er–Er  3.15–3.33     4             not determined
Er–Er  3.62–3.62     1             not determined
Er–Er  4.06–4.17     6             not determined
Er–Er  4.46–4.46     1             not determined
Er–Er  4.78–4.86     4             not determined
Er–Er  6.29–6.32     8             not determined
Er–Er  6.57–6.69     2             not determined
Er–Er  6.77–6.88     3             not determined
Er–Er  7.20–7.31     5             not determined
Er–Er  7.52–7.67     3             not determined
Er–Er  7.77–7.77     2             not determined
Er–Er  8.19–8.19     1             not determined
Er–Er  8.89–8.95     9             not determined
Er–Er  9.14–9.14     2             not determined
Er–Er  9.40–9.53     5             not determined
Er–Er  9.71–9.88     5             not determined
Er–O   6.24–6.39     3             not determined
Er–O   6.47–6.58     4             not determined
Er–O   7.00–7.00     1             not determined
Er–O   7.26–7.44     3             not determined
Er–O   7.49–7.62     2             not determined
Er–O   7.76–7.94     6             not determined
Er–O   7.97–8.10     5             not determined
Er–O   8.19–8.37     5             not determined
Er–O   8.44–8.54     3             not determined
Er–O   8.65–8.75     5             not determined
Er–O   8.87–9.04     5             not determined
Er–O   9.12–9.31     4             not determined
Er–O   9.32–9.48     10            not determined
Er–O   9.57–9.75     11            not determined
Er–O   9.80–9.98     8             not determined
O–O    3.00–3.18     7             not determined
O–O    3.20–3.37     8             not determined
O–O    3.42–3.54     3             not determined
O–O    3.81–3.99     11            not determined
O–O    4.06–4.22     7             not determined
O–O    4.69–4.84     2             not determined
O–O    4.97–5.12     6             not determined
O–O    5.18–5.32     4             not determined
O–O    5.45–5.65     8             not determined
O–O    5.70–5.80     3             not determined
O–O    5.92–6.10     10            not determined
O–O    6.12–6.29     14            not determined
O–O    6.32–6.51     14            not determined
O–O    6.55–6.74     7             not determined
O–O    6.81–6.89     5             not determined
O–O    7.01–7.17     11            not determined
O–O    7.25–7.43     4             not determined
O–O    7.68–7.87     10            not determined
O–O    7.90–8.09     10            not determined
O–O    8.10–8.25     8             not determined
O–O    8.32–8.50     6             not determined
O–O    8.55–8.73     6             not determined
O–O    8.77–8.95     22            not determined
O–O    8.97–9.15     8             not determined
O–O    9.18–9.37     7             not determined
O–O    9.39–9.57     19            not determined
O–O    9.60–9.80     11            not determined
O–O    9.82–9.98     9             not determined
a spin had nearly vanished in some of the runs that this fit was given, which can distort the couplings

No Monte Carlo for polymorph S2, as the fit doesn't determine the couplings: it misses an order that is left out by over two fifths of the rms energy
range of the orders' energies, a spin, over k_B (K): 586
a spin had nearly vanished in some of the runs, so this range can include the cost of losing it, and not only that of turning spins

The lowest order after its own relaxation in r²SCAN+U+D4, polymorph S2
state         atoms  volume (Å³ an atom)  space group  E (eV)        gap (eV)  moments (μB)
lowest order  40     20.504               P1           -88213.43543  0.238     O |m| 0.00 to 0.57 Er -2.97,-2.96,+2.96,+2.96
runs in which some moments turned over or changed size, to under a third, and which so ended in another state than they started in: this one



Our DFT code, the run with spin–orbit coupling, polymorph S2. Fully relativistic potentials give this energy a zero of its own.
r²SCAN+U gives a shell that isn't half full too little orbital moment, in an f shell by several times, so its orbital and total moments here are unreliable
Magnetization: |M| = 3.9995 μB,  M = (+3.9995, -0.0003, +0.0000) μB
E sigma→0 (E₀):  -88096.574288 eV
--- Hubbard shell moments (per corrected site; Tr N in electrons; μ in μ_B) ---
  shell 0 (Er): Tr N=11.0001  μ_S=(-2.9014, +0.0001, -0.0001)  μ_L=(-0.9697, +0.0016, -0.0016)  μ=(-3.8710, +0.0017, -0.0018)
  shell 1 (Er): Tr N=11.0001  μ_S=(-2.9013, +0.0000, -0.0001)  μ_L=(-0.9696, +0.0015, -0.0014)  μ=(-3.8710, +0.0016, -0.0016)
  shell 2 (Er): Tr N=11.0009  μ_S=(+2.9001, -0.0003, +0.0001)  μ_L=(+0.9717, -0.0070, +0.0035)  μ=(+3.8718, -0.0073, +0.0036)
  shell 3 (Er): Tr N=11.0010  μ_S=(+2.9001, -0.0003, +0.0001)  μ_L=(+0.9721, -0.0071, +0.0035)  μ=(+3.8722, -0.0074, +0.0036)

Our DFT code, high-frequency dielectric response in HSE06, polymorph S2
The run left the spins that it started with, so it sets no share of exact exchange, and the final method is HSE06+D4.

On the structure relaxed in HSE06+D4, polymorph S2 (40 atoms, P1, 21.406 Å³ an atom). The gaps are between the points of a coarse k-mesh, and so are upper limits
method and order          E (eV)        gap (eV)  net moment (μB)  moments (μB)
HSE06+D4, lowest order    -88061.12567  1.405     -6.0             O |m| 0.00 to 0.56 Er -2.96,+2.96,-2.95,+2.95
HSE06+D4, parallel spins  -88060.07022  1.355     14.0             O |m| 0.00 to 0.56 Er +0.98,+2.96,+2.95,+2.95
runs in which some moments turned over or changed size, to under a third, and which so ended in another state than they started in: that relaxation; the first row; the second row
runs in which an O₂ molecule lost its spin, a fault of convergence that leaves the energy too high and can make the gap far too small: that relaxation; the first row
runs in which an ion fell to a lower spin than it had in that relaxation, so that their energies don't compare spin orders: the second row

The lowest order's own cell after that relaxation, and its moments over 0.3 μB, polymorph S2. Some moments turned over or were lost in that relaxation, so this is no longer the lowest order
a =   6.3157  -0.0186   0.0219  (Å; length 6.316)
b =  -0.0701   6.3248   0.0436  (Å; length 6.325)
c =  -1.6346  -0.9256  21.4237  (Å; length 21.506)
element  fractional position   moment (μB)
O        0.2189 0.7952 0.4090  +0.56
O        0.3239 0.2999 0.4129  -0.56
O        0.5168 0.6729 0.5835  +0.56
O        0.2064 0.1469 0.5893  +0.56
O        0.8065 0.3433 0.3519  +0.55
O        0.5009 0.6329 0.5289  +0.55
O        0.1862 0.0778 0.5369  +0.55
O        0.7104 0.8445 0.3562  -0.55
O        0.7246 0.8501 0.4117  -0.56
O        0.8231 0.3516 0.4075  +0.56
O        0.6953 0.1896 0.5872  -0.56
O        0.3067 0.2879 0.3574  -0.55
O        0.6904 0.1424 0.5331  -0.55
O        0.2051 0.7893 0.3534  +0.55
Er       0.4029 0.4401 0.8602  -2.96
Er       0.9484 0.5187 0.9251  -2.96
Er       0.3745 0.0300 0.9397  +2.95
Er       0.9762 0.9292 0.8460  +2.95

Our DFT code, HSE06+D4, polymorph S2: the lowest order once more, with slower mixing and whole bands filled, since none of the final hybrid runs ended in it. It is on the structure that r²SCAN+U+D4 relaxed, at 500 eV and on a 2×2×1 k-mesh
Crystal: 40 atoms, lattice volume = 820.146 Å³
Magnetization: 4.0000 μB (166.0000 up, 162.0000 down)
Absolute magnetization: 28.4074 μB (∫|ρ↑−ρ↓|, with the PAW one-centre terms)
E sigma→0 (E₀):  -88061.433656 eV
gap on that mesh (eV): 1.668
element  moment in r²SCAN+U (μB)  in HSE06 (μB)
O        +0.57                    +0.57
O        -0.57                    -0.57
O        +0.57                    +0.57
O        +0.57                    +0.57
O        +0.56                    +0.56
O        +0.57                    +0.56
O        +0.57                    +0.56
O        -0.56                    -0.56
O        -0.57                    -0.57
O        +0.57                    +0.57
O        +0.57                    +0.57
O        -0.57                    -0.56
O        -0.56                    -0.56
O        +0.57                    +0.57
O        -0.56                    -0.56
O        +0.56                    +0.56
Er       -2.96                    -2.96
Er       -2.96                    -2.96
Er       +2.96                    +2.95
Er       +2.96                    +2.95
this energy is below that of the earlier row "HSE06+D4, lowest order", so that run had converged to an excited state, and isn't the hybrid's ground state
the r²SCAN+U+D4 relaxation, whose moments this run starts from, had already left that order, so this isn't a run of the lowest order itself

### Limits

An order is the lowest only among the collinear ones that were tried, and on the one state of the open shells that they started from. Any temperature is for classical spins with fitted couplings. For an open f shell that isn't half filled, those leave out the shell's large anisotropy, and the temperature is no prediction.

## Charges and bonding of Rb3Er2Cl3O12 in polymorph S2

It is one ordered structure, in space group P1.

Bader's analysis divides space at the surfaces across which the electron density has no gradient, so that each nucleus has a basin. The basins were found in the density of all electrons, rebuilt from the projector-augmented waves, with the weights of Yu and Trinkle in critic2. The smooth valence density was then added up in them, since a grid can't resolve the cusps at the nuclei.

The cell has 40 atoms, and these vectors in Å, which fix the axes x, y and z and all fractional coordinates: a₁ = (6.2631, 0.0002, 0.0014); a₂ = (-0.0489, 6.3066, 0.0027); a₃ = (-1.6848, -1.0492, 20.2120). The 4f electrons of Er are kept in the core, so their levels, moments and transitions are left out. The density is that of r²SCAN+rVV10 in VASP at 600 eV, on a 4×4×1 mesh of k-points, and is tabulated on a grid of 90×96×300 points. No Hubbard U is added. The spins are parallel, as in the relaxation, which need not be the lowest order.

```
       N       E                     dE             d eps       ncg     rms          rms(c)
DAV:   1    -0.466708332397E+03   -0.46671E+03   -0.17813E-03  9330   0.172E-01    0.760E-01
DAV:   2    -0.466708343545E+03   -0.11149E-04   -0.19391E-04  7190   0.954E-02    0.746E-01
DAV:   3    -0.466708459064E+03   -0.11552E-03   -0.12152E-03  8250   0.146E-01    0.200E+00
DAV:   4    -0.466708318955E+03    0.14011E-03   -0.64174E-04  7600   0.125E-01    0.425E-01
DAV:   5    -0.466708362176E+03   -0.43222E-04   -0.10564E-04  6750   0.638E-02
   1 F= -.46670836E+03 E0= -.46670836E+03  d E =-.105503E-04  mag=    15.9999
```

This is critic2's table, with the atoms in order of atomic number. Volumes are in bohr³, each of 0.14818 Å³. The last column has the valence electrons in each basin, and the columns cp, ncp and mult, which label the sites, aren't used. Nor are Pop and Lap, the sums of the whole density and its Laplacian, which the cusps spoil.

```
* Integrated atomic properties
# Integrable properties 1 to 4
# Id   cp   ncp   Name  Z   mult     Volume            Pop             Lap          electrons
  1    1    1      O    8   --   1.02680019E+02  9.35845528E+00 -4.78760538E-01  7.34877469E+00
  2    2    2      O    8   --   9.11467705E+01  8.78659805E+00  2.42840919E-02  6.75818823E+00
  3    3    3      O    8   --   1.03951510E+02  9.35791832E+00 -1.09332916E+00  7.33392089E+00
  4    4    4      O    8   --   1.16601945E+02  7.96354630E+00 -4.06179244E-02  5.99633489E+00
  5    5    5      O    8   --   1.13688893E+02  7.98708598E+00  7.82398292E-02  5.99481363E+00
  6    6    6      O    8   --   1.04940524E+02  9.39272010E+00 -1.12930367E+00  7.33258563E+00
  7    7    7      O    8   --   1.08955537E+02  7.99665887E+00  1.62247287E-02  6.01200805E+00
  8    8    8      O    8   --   1.07314082E+02  7.97107856E+00 -5.88937315E-02  6.01267627E+00
  9    9    9      O    8   --   1.09376145E+02  8.00297251E+00  7.15629387E-02  6.02257104E+00
  10   10   10     O    8   --   1.14812636E+02  7.96250505E+00  4.42119840E-02  6.00118857E+00
  11   11   11     O    8   --   1.14038016E+02  7.94828477E+00  9.75634494E-03  6.00058577E+00
  12   12   12     O    8   --   1.10213947E+02  8.02758960E+00  2.36883488E-02  6.02153294E+00
  13   13   13     O    8   --   9.19422920E+01  8.74367908E+00  8.05000120E-02  6.75525326E+00
  14   14   14     O    8   --   1.01733862E+02  9.40739777E+00 -3.65404918E-01  7.34946907E+00
  15   15   15     O    8   --   9.73806798E+01  8.83301138E+00  3.94636816E-02  6.75685049E+00
  16   16   16     O    8   --   1.15369848E+02  8.03625403E+00 -6.77268024E-02  5.99059089E+00
  17   17   17     O    8   --   1.15345493E+02  8.09764693E+00  1.03906470E-01  5.99424510E+00
  18   18   18     O    8   --   9.81628548E+01  8.72307685E+00 -1.62310444E-02  6.75410298E+00
  19   19   19     O    8   --   1.17027101E+02  7.96859385E+00 -3.29835816E-02  5.99811779E+00
  20   20   20     O    8   --   1.09588252E+02  8.02927965E+00 -2.68081130E-02  6.01141520E+00
  21   21   21     O    8   --   1.08096934E+02  7.97785076E+00  1.03341703E-01  6.02019038E+00
  22   22   22     O    8   --   1.08264938E+02  7.99251484E+00  4.50045006E-01  6.01454219E+00
  23   23   23     O    8   --   1.15745261E+02  7.98353903E+00 -5.33218061E-02  6.00291569E+00
  24   24   24     O    8   --   1.08838231E+02  7.99891227E+00  2.04511882E-02  6.02047599E+00
  25   25   25     Cl   17  --   2.52315507E+02  1.76001551E+01  3.33968019E-01  7.82711140E+00
  26   26   26     Cl   17  --   2.16314484E+02  1.73084342E+01 -3.42829557E-01  7.78423653E+00
  27   27   27     Cl   17  --   2.25482790E+02  1.75320119E+01 -4.88207550E-01  7.80104656E+00
  28   28   28     Cl   17  --   2.48073757E+02  1.77751707E+01  1.27979805E-01  7.82253537E+00
  29   29   29     Cl   17  --   2.22308515E+02  1.73411942E+01  4.37003193E-01  7.80960859E+00
  30   30   30     Cl   17  --   2.18469159E+02  1.77106322E+01  1.10243278E+00  7.79713882E+00
  31   31   31     Rb   37  --   1.72891548E+02  3.46148944E+01  3.45426902E-01  8.15281699E+00
  32   32   32     Rb   37  --   1.72818671E+02  3.46946115E+01 -2.81327371E-01  8.16191050E+00
  33   33   33     Rb   37  --   1.84498110E+02  3.60211962E+01  4.05016366E-01  8.14539370E+00
  34   34   34     Rb   37  --   1.73668024E+02  3.53272475E+01  1.73310528E-01  8.15960884E+00
  35   35   35     Rb   37  --   1.71287666E+02  3.47228431E+01 -2.30059439E-01  8.14829902E+00
  36   36   36     Rb   37  --   1.79273853E+02  3.54948944E+01 -2.42809861E-01  8.14206466E+00
  37   37   37     Er   68  --   8.89256404E+01  6.67497808E+01 -6.73856808E-01  6.92335747E+00
  38   38   38     Er   68  --   8.91048505E+01  6.68940782E+01 -6.08317493E-01  6.92345976E+00
  39   39   39     Er   68  --   9.36964411E+01  6.61095025E+01  1.23375027E+00  6.94841612E+00
  40   40   40     Er   68  --   9.34126584E+01  6.57150867E+01  1.00622517E+00  6.94965098E+00
------------------------------------------------------------------------------------------------
  Sum                            5.38775745E+03  7.82158903E+02 -2.43769449E-11  2.76000005E+02
```

critic2 took 7.2 s, reading the grids included, with 16 threads (AMD EPYC).

The basins hold 276.000 of the cell's 276 valence electrons, and fill 798.38 of its 798.38 Å³. An atom's charge is the valence count that the calculation gives it, less the electrons N in its basin. Its radius is that of a sphere of the basin's volume.

The moments are sums of VASP's spin density in soft-edged spheres round the atoms, as large as can be without overlapping (radii O 0.55 Å). They miss the spin between the spheres, so they can lie below VASP's projected moments.

| Site | Atoms | Fractional position | Valence | N | Charge (e) | Volume (Å³) | Radius (Å) | Moment in a sphere (μB) |
| --- | --- | --- | --- | --- | --- | --- | --- | --- |
| Rb1 | 1 | 0.407 0.890 0.727 | 9 | 8.153 | +0.847 | 25.62 | 1.83 | 0.00 |
| Rb2 | 1 | 0.936 0.049 0.055 | 9 | 8.162 | +0.838 | 25.61 | 1.83 | 0.00 |
| Rb3 | 1 | 0.968 0.569 0.224 | 9 | 8.145 | +0.855 | 27.34 | 1.87 | 0.00 |
| Rb4 | 1 | 0.422 0.541 0.061 | 9 | 8.160 | +0.840 | 25.73 | 1.83 | 0.00 |
| Rb5 | 1 | 0.917 0.399 0.720 | 9 | 8.148 | +0.852 | 25.38 | 1.82 | 0.00 |
| Rb6 | 1 | 0.479 0.069 0.236 | 9 | 8.142 | +0.858 | 26.57 | 1.85 | 0.00 |
| Er1 | 1 | 0.399 0.426 0.856 | 9 | 6.923 | +2.077 | 13.18 | 1.47 | 0.00 |
| Er2 | 1 | 0.943 0.514 0.923 | 9 | 6.923 | +2.077 | 13.20 | 1.47 | 0.00 |
| Er3 | 1 | 0.370 0.023 0.940 | 9 | 6.948 | +2.052 | 13.88 | 1.49 | 0.00 |
| Er4 | 1 | 0.971 0.917 0.840 | 9 | 6.950 | +2.050 | 13.84 | 1.49 | 0.00 |
| Cl1 | 1 | 0.975 0.069 0.220 | 7 | 7.827 | -0.827 | 37.39 | 2.07 | +0.02 |
| Cl2 | 1 | 0.895 0.899 0.704 | 7 | 7.784 | -0.784 | 32.05 | 1.97 | +0.01 |
| Cl3 | 1 | 0.447 0.041 0.075 | 7 | 7.801 | -0.801 | 33.41 | 2.00 | 0.00 |
| Cl4 | 1 | 0.468 0.567 0.226 | 7 | 7.822 | -0.822 | 36.76 | 2.06 | +0.02 |
| Cl5 | 1 | 0.918 0.548 0.062 | 7 | 7.810 | -0.810 | 32.94 | 1.99 | 0.00 |
| Cl6 | 1 | 0.420 0.391 0.717 | 7 | 7.797 | -0.797 | 32.37 | 1.98 | +0.01 |
| O1 | 1 | 0.237 0.347 0.946 | 6 | 7.349 | -1.349 | 15.22 | 1.54 | 0.00 |
| O2 | 1 | 0.670 0.690 0.857 | 6 | 6.758 | -0.758 | 13.51 | 1.48 | 0.00 |
| O3 | 1 | 0.272 0.082 0.839 | 6 | 7.334 | -1.334 | 15.40 | 1.54 | 0.00 |
| O4 | 1 | 0.293 0.739 0.411 | 6 | 5.996 | +0.004 | 17.28 | 1.60 | +0.58 |
| O5 | 1 | 0.238 0.237 0.413 | 6 | 5.995 | +0.005 | 16.85 | 1.59 | +0.58 |
| O6 | 1 | 0.070 0.857 0.940 | 6 | 7.333 | -1.333 | 15.55 | 1.55 | 0.00 |
| O7 | 1 | 0.546 0.693 0.583 | 6 | 6.012 | -0.012 | 16.15 | 1.57 | +0.58 |
| O8 | 1 | 0.195 0.066 0.587 | 6 | 6.013 | -0.013 | 15.90 | 1.56 | +0.58 |
| O9 | 1 | 0.794 0.396 0.357 | 6 | 6.023 | -0.023 | 16.21 | 1.57 | +0.58 |
| O10 | 1 | 0.618 0.740 0.532 | 6 | 6.001 | -0.001 | 17.01 | 1.60 | +0.58 |
| O11 | 1 | 0.116 0.993 0.535 | 6 | 6.001 | -0.001 | 16.90 | 1.59 | +0.58 |
| O12 | 1 | 0.720 0.900 0.363 | 6 | 6.021 | -0.021 | 16.33 | 1.57 | +0.58 |
| O13 | 1 | 0.671 0.250 0.922 | 6 | 6.755 | -0.755 | 13.62 | 1.48 | 0.00 |
| O14 | 1 | 0.104 0.592 0.833 | 6 | 7.349 | -1.349 | 15.08 | 1.53 | 0.00 |
| O15 | 1 | 0.769 0.228 0.857 | 6 | 6.757 | -0.757 | 14.43 | 1.51 | 0.00 |
| O16 | 1 | 0.808 0.957 0.416 | 6 | 5.991 | +0.009 | 17.10 | 1.60 | +0.59 |
| O17 | 1 | 0.735 0.459 0.410 | 6 | 5.994 | +0.006 | 17.09 | 1.60 | +0.59 |
| O18 | 1 | 0.571 0.712 0.921 | 6 | 6.754 | -0.754 | 14.55 | 1.51 | 0.00 |
| O19 | 1 | 0.108 0.495 0.529 | 6 | 5.998 | +0.002 | 17.34 | 1.61 | +0.58 |
| O20 | 1 | 0.688 0.202 0.580 | 6 | 6.011 | -0.011 | 16.24 | 1.57 | +0.58 |
| O21 | 1 | 0.284 0.286 0.359 | 6 | 6.020 | -0.020 | 16.02 | 1.56 | +0.58 |
| O22 | 1 | 0.059 0.556 0.583 | 6 | 6.014 | -0.014 | 16.04 | 1.56 | +0.58 |
| O23 | 1 | 0.587 0.237 0.528 | 6 | 6.003 | -0.003 | 17.15 | 1.60 | +0.58 |
| O24 | 1 | 0.215 0.784 0.358 | 6 | 6.021 | -0.021 | 16.13 | 1.57 | +0.58 |

For an error bar the charges were found again in r²SCAN with lighter settings: 500 eV, a 2×2×1 mesh, a grid of 80×80×240 points and no rVV10.

```
* Integrated atomic properties
# Integrable properties 1 to 4
# Id   cp   ncp   Name  Z   mult     Volume            Pop             Lap          electrons
  1    1    1      O    8   --   1.02499371E+02  9.59951781E+00 -2.91123272E-01  7.34841486E+00
  2    2    2      O    8   --   9.13957075E+01  8.70430452E+00 -4.98862058E-02  6.75969651E+00
  3    3    3      O    8   --   1.03662466E+02  9.28383163E+00  2.81999594E-01  7.33261112E+00
  4    4    4      O    8   --   1.16802104E+02  7.95848696E+00 -7.18697609E-03  5.99549084E+00
  5    5    5      O    8   --   1.13662215E+02  8.21725623E+00 -9.16117430E-02  5.99402035E+00
  6    6    6      O    8   --   1.04648261E+02  9.27887322E+00  5.75278077E-02  7.33116033E+00
  7    7    7      O    8   --   1.08927524E+02  7.97635996E+00 -5.39201735E-02  6.01195069E+00
  8    8    8      O    8   --   1.07262592E+02  7.98718957E+00  7.33391277E-03  6.01216944E+00
  9    9    9      O    8   --   1.09326907E+02  7.97143874E+00  1.15934102E-01  6.02199770E+00
  10   10   10     O    8   --   1.14800092E+02  7.92723870E+00 -1.27154060E-02  6.00133428E+00
  11   11   11     O    8   --   1.14201143E+02  7.92839359E+00 -1.26020564E-01  6.00138374E+00
  12   12   12     O    8   --   1.10311546E+02  8.04985307E+00 -5.11067441E-02  6.02252009E+00
  13   13   13     O    8   --   9.21992595E+01  8.77904676E+00  4.54135927E-03  6.75671968E+00
  14   14   14     O    8   --   1.01581465E+02  9.38007014E+00 -6.64430436E-02  7.34914947E+00
  15   15   15     O    8   --   9.74266193E+01  8.70760806E+00 -8.90622942E-03  6.75680550E+00
  16   16   16     O    8   --   1.15260842E+02  7.95289823E+00  2.51398983E-01  5.98972265E+00
  17   17   17     O    8   --   1.15322499E+02  7.93818394E+00  5.44176284E-02  5.99490198E+00
  18   18   18     O    8   --   9.81782554E+01  8.82617934E+00  2.77656340E-02  6.75375466E+00
  19   19   19     O    8   --   1.16964292E+02  7.96734422E+00 -7.27957464E-03  5.99833138E+00
  20   20   20     O    8   --   1.09577830E+02  8.20376615E+00  1.24319147E-01  6.01170090E+00
  21   21   21     O    8   --   1.08027617E+02  8.02682660E+00 -1.46867801E-01  6.02101495E+00
  22   22   22     O    8   --   1.08137469E+02  7.99950877E+00 -3.43023428E-02  6.01400391E+00
  23   23   23     O    8   --   1.15772082E+02  8.14633366E+00  1.02429150E-01  6.00257266E+00
  24   24   24     O    8   --   1.08784226E+02  8.03294658E+00 -3.67131740E-02  6.02156758E+00
  25   25   25     Cl   17  --   2.52293427E+02  1.77275592E+01 -2.00355839E+00  7.83037684E+00
  26   26   26     Cl   17  --   2.16112971E+02  1.79165453E+01 -5.58187770E-01  7.78586540E+00
  27   27   27     Cl   17  --   2.25418264E+02  1.82719004E+01 -4.14720412E-01  7.80292291E+00
  28   28   28     Cl   17  --   2.48370495E+02  1.70195676E+01  1.83161516E-02  7.82597811E+00
  29   29   29     Cl   17  --   2.22225650E+02  1.77368668E+01 -2.56075062E+00  7.81147831E+00
  30   30   30     Cl   17  --   2.18221416E+02  1.75563659E+01 -5.03657807E-01  7.79874877E+00
  31   31   31     Rb   37  --   1.73050477E+02  3.44426380E+01  4.51565131E-01  8.15043004E+00
  32   32   32     Rb   37  --   1.72833144E+02  4.44011510E+01  3.96465589E+00  8.15922409E+00
  33   33   33     Rb   37  --   1.84377779E+02  3.44419056E+01  1.02248199E-01  8.14195312E+00
  34   34   34     Rb   37  --   1.73589965E+02  3.47803801E+01  7.52902996E-01  8.15683956E+00
  35   35   35     Rb   37  --   1.71407552E+02  3.49771229E+01  5.99386556E-01  8.14587149E+00
  36   36   36     Rb   37  --   1.79310074E+02  3.44367091E+01  2.56687623E-01  8.13924239E+00
  37   37   37     Er   68  --   8.92313614E+01  6.60949180E+01 -4.61058739E-01  6.92491768E+00
  38   38   38     Er   68  --   8.93964163E+01  6.03873629E+01 -2.81517083E-01  6.92497793E+00
  39   39   39     Er   68  --   9.37190921E+01  5.96339149E+01  3.85795882E-01  6.94830912E+00
  40   40   40     Er   68  --   9.34669770E+01  5.93932108E+01  2.08308318E-01  6.94987135E+00
------------------------------------------------------------------------------------------------
  Sum                            5.38775745E+03  7.70061575E+02 -2.63847277E-12  2.76000002E+02
```

critic2 took 6.9 s, reading the grids included, with 16 threads (Intel(R) Xeon(R) Processor @ 2.80GHz).

Then they were found with those settings in the hybrid HSE06.

```
       N       E                     dE             d eps       ncg     rms          rms(c)
DAV:   1    -0.282026501065E+03   -0.28203E+03   -0.38763E+00  3300   0.946E+00    0.647E+00
DAV:   2    -0.282087585842E+03   -0.61085E-01   -0.49376E-01  4628   0.447E+00    0.941E+00
DAV:   3    -0.282090258156E+03   -0.26723E-02   -0.68544E-02  4560   0.134E+00    0.729E+00
DAV:   4    -0.282088175746E+03    0.20824E-02   -0.17923E-02  2808   0.613E-01    0.594E+00
DAV:   5    -0.282087007159E+03    0.11686E-02   -0.11255E-02  2532   0.503E-01    0.467E+00
DAV:   6    -0.282086341742E+03    0.66542E-03   -0.45299E-03  2084   0.403E-01    0.362E+00
DAV:   7    -0.282085944164E+03    0.39758E-03   -0.27304E-03  1864   0.393E-01    0.277E+00
DAV:   8    -0.282085686432E+03    0.25773E-03   -0.15254E-03  1684   0.366E-01    0.207E+00
DAV:   9    -0.282085548341E+03    0.13809E-03   -0.12822E-03  1664   0.354E-01    0.154E+00
DAV:  10    -0.282085450333E+03    0.98008E-04   -0.77620E-04  1568   0.317E-01    0.114E+00
DAV:  11    -0.282085382038E+03    0.68295E-04   -0.62606E-04  1536   0.319E-01    0.850E-01
DAV:  12    -0.282085338135E+03    0.43903E-04   -0.58013E-04  1536   0.280E-01    0.631E-01
DAV:  13    -0.282085306812E+03    0.31323E-04   -0.50845E-04  1536   0.286E-01    0.468E-01
DAV:  14    -0.282085283278E+03    0.23534E-04   -0.45912E-04  1536   0.248E-01
   1 F= -.28208528E+03 E0= -.28208528E+03  d E =-.364017E-12  mag=    16.0000
```

```
* Integrated atomic properties
# Integrable properties 1 to 4
# Id   cp   ncp   Name  Z   mult     Volume            Pop             Lap          electrons
  1    1    1      O    8   --   1.02611774E+02  9.61494057E+00 -2.59659795E-01  7.36279530E+00
  2    2    2      O    8   --   9.14692065E+01  8.71273344E+00 -5.02470124E-02  6.76737813E+00
  3    3    3      O    8   --   1.03804819E+02  9.29866346E+00  2.63993721E-01  7.34641509E+00
  4    4    4      O    8   --   1.16839594E+02  7.95705478E+00 -1.05227654E-02  5.99500926E+00
  5    5    5      O    8   --   1.13675744E+02  8.21578295E+00 -9.34200422E-02  5.99353086E+00
  6    6    6      O    8   --   1.04790929E+02  9.29374088E+00  4.35306978E-02  7.34491060E+00
  7    7    7      O    8   --   1.09006361E+02  7.97447036E+00 -5.55532196E-02  6.01098968E+00
  8    8    8      O    8   --   1.07331269E+02  7.98552907E+00  4.58143437E-03  6.01136630E+00
  9    9    9      O    8   --   1.09352681E+02  7.96885518E+00  1.16401130E-01  6.02021400E+00
  10   10   10     O    8   --   1.14829119E+02  7.92629384E+00 -1.41571036E-02  6.00141222E+00
  11   11   11     O    8   --   1.14215301E+02  7.92751962E+00 -1.39893104E-01  6.00151746E+00
  12   12   12     O    8   --   1.10360676E+02  8.04754059E+00 -4.38706199E-02  6.02106333E+00
  13   13   13     O    8   --   9.22776000E+01  8.78753844E+00 -1.01773097E-02  6.76437177E+00
  14   14   14     O    8   --   1.01706091E+02  9.39613944E+00 -6.37181151E-02  7.36417038E+00
  15   15   15     O    8   --   9.74469226E+01  8.71410253E+00 -2.04665405E-02  6.76253395E+00
  16   16   16     O    8   --   1.15320112E+02  7.95193827E+00  2.43383335E-01  5.98970975E+00
  17   17   17     O    8   --   1.15328209E+02  7.93682558E+00  5.28383530E-02  5.99443992E+00
  18   18   18     O    8   --   9.82069051E+01  8.83279172E+00  3.19376896E-02  6.75954451E+00
  19   19   19     O    8   --   1.17013317E+02  7.96670576E+00 -1.22146151E-02  5.99870133E+00
  20   20   20     O    8   --   1.09643387E+02  8.20124514E+00  1.20574577E-01  6.01022112E+00
  21   21   21     O    8   --   1.08055040E+02  8.02425558E+00 -1.46484546E-01  6.01928547E+00
  22   22   22     O    8   --   1.08203274E+02  7.99753641E+00 -3.29405099E-02  6.01295435E+00
  23   23   23     O    8   --   1.15790670E+02  8.14505646E+00  1.08894385E-01  6.00246450E+00
  24   24   24     O    8   --   1.08804692E+02  8.03037521E+00 -3.93305784E-02  6.01980679E+00
  25   25   25     Cl   17  --   2.52121211E+02  1.77339527E+01 -2.02319366E+00  7.83616129E+00
  26   26   26     Cl   17  --   2.15826005E+02  1.79194109E+01 -5.44962057E-01  7.78866145E+00
  27   27   27     Cl   17  --   2.25246068E+02  1.82717193E+01 -3.73804897E-01  7.80208420E+00
  28   28   28     Cl   17  --   2.48151951E+02  1.70267250E+01  2.13062531E-02  7.83248910E+00
  29   29   29     Cl   17  --   2.21974032E+02  1.77363147E+01 -2.51212365E+00  7.81018265E+00
  30   30   30     Cl   17  --   2.17939977E+02  1.75588499E+01 -4.79662699E-01  7.80110345E+00
  31   31   31     Rb   37  --   1.73218111E+02  3.44411969E+01  4.65534010E-01  8.14865692E+00
  32   32   32     Rb   37  --   1.73031161E+02  4.43999323E+01  3.92704169E+00  8.15705959E+00
  33   33   33     Rb   37  --   1.84588710E+02  3.44420993E+01  1.06465571E-01  8.14154096E+00
  34   34   34     Rb   37  --   1.73786409E+02  3.47795696E+01  7.14794058E-01  8.15505175E+00
  35   35   35     Rb   37  --   1.71536120E+02  3.49760213E+01  6.00017989E-01  8.14444435E+00
  36   36   36     Rb   37  --   1.79408578E+02  3.44365441E+01  2.65649310E-01  8.13857301E+00
  37   37   37     Er   68  --   8.90039857E+01  6.60748835E+01 -4.64349147E-01  6.90474563E+00
  38   38   38     Er   68  --   8.91704531E+01  6.03674662E+01 -2.92702572E-01  6.90472797E+00
  39   39   39     Er   68  --   9.34613195E+01  5.96150082E+01  3.88222593E-01  6.92907057E+00
  40   40   40     Er   68  --   9.32096604E+01  5.93742412E+01  2.08287766E-01  6.93064341E+00
------------------------------------------------------------------------------------------------
  Sum                            5.38775745E+03  7.70061570E+02  3.59265395E-12  2.76000002E+02
```

The error bar is the root of the sum of the squares of the two changes in each element's mean. It covers the settings and the choice between these two functionals, and not the choice of how to divide space.

| Element | First run (e) | Lighter settings (e) | HSE06 (e) | ± |
| --- | --- | --- | --- | --- |
| Rb | +0.848 | +0.851 | +0.852 | 0.003 |
| Er | +2.064 | +2.063 | +2.083 | 0.020 |
| Cl | -0.807 | -0.809 | -0.812 | 0.003 |
| O | -0.354 | -0.354 | -0.357 | 0.003 |

Hirshfeld's rule divides space otherwise. It shares the density at each point among the atoms in proportion to their free, neutral densities, and usually gives smaller charges. Here it was applied to the smooth valence density of the first run.

```
* Integrated atomic properties
# Integrable properties 1 to 4
# Id   cp   ncp   Name  Z   mult     Volume            Pop             Lap          electrons
  1    1    1      O    8   --   6.00866570E+01  8.48039260E+00 -2.27632554E+00  6.45569667E+00
  2    2    2      O    8   --   6.01660190E+01  8.23762247E+00 -1.74049224E+00  6.20023274E+00
  3    3    3      O    8   --   6.04109914E+01  8.48716564E+00 -2.25717340E+00  6.44725185E+00
  4    4    4      O    8   --   1.12914195E+02  7.95083139E+00 -6.88834758E-02  5.98368390E+00
  5    5    5      O    8   --   1.10159112E+02  7.97320505E+00 -7.39350015E-02  5.98099813E+00
  6    6    6      O    8   --   6.06902533E+01  8.52128740E+00 -2.26039864E+00  6.44517176E+00
  7    7    7      O    8   --   1.00782272E+02  7.94685521E+00 -2.48743297E-01  5.96233875E+00
  8    8    8      O    8   --   9.90183117E+01  7.91835297E+00 -2.66720854E-01  5.96007652E+00
  9    9    9      O    8   --   9.96567868E+01  7.93961658E+00 -2.81525168E-01  5.95933119E+00
  10   10   10     O    8   --   1.11506291E+02  7.94993606E+00 -6.24157040E-02  5.98862625E+00
  11   11   11     O    8   --   1.10711283E+02  7.93514502E+00 -6.18949609E-02  5.98747149E+00
  12   12   12     O    8   --   1.00270703E+02  7.96748871E+00 -2.85373883E-01  5.96152232E+00
  13   13   13     O    8   --   6.03470966E+01  8.19556475E+00 -1.72967363E+00  6.19811192E+00
  14   14   14     O    8   --   5.98816740E+01  8.53047385E+00 -2.28183242E+00  6.45760696E+00
  15   15   15     O    8   --   6.22338823E+01  8.28478121E+00 -1.73704946E+00  6.20115670E+00
  16   16   16     O    8   --   1.12012583E+02  8.02397327E+00 -6.65027691E-02  5.97837685E+00
  17   17   17     O    8   --   1.11971217E+02  8.08559869E+00 -8.88448591E-02  5.98226080E+00
  18   18   18     O    8   --   6.24328609E+01  8.17597941E+00 -1.72141506E+00  6.19952936E+00
  19   19   19     O    8   --   1.13558745E+02  7.95768035E+00 -5.56859015E-02  5.98721938E+00
  20   20   20     O    8   --   1.01550801E+02  7.98171539E+00 -2.43305453E-01  5.96400860E+00
  21   21   21     O    8   --   9.89364778E+01  7.91839252E+00 -2.85101330E-01  5.96083027E+00
  22   22   22     O    8   --   9.98502741E+01  7.93943565E+00 -2.59742838E-01  5.96159295E+00
  23   23   23     O    8   --   1.12741475E+02  7.97178833E+00 -5.25884869E-02  5.99114334E+00
  24   24   24     O    8   --   9.93278711E+01  7.93774420E+00 -2.93982479E-01  5.95941966E+00
  25   25   25     Cl   17  --   1.78128093E+02  1.71066583E+01 -1.15227527E+00  7.33742141E+00
  26   26   26     Cl   17  --   1.62692217E+02  1.67676597E+01 -1.17441492E+00  7.24458440E+00
  27   27   27     Cl   17  --   1.55938117E+02  1.69153270E+01 -1.40154144E+00  7.18627336E+00
  28   28   28     Cl   17  --   1.76796785E+02  1.72879141E+01 -1.13632001E+00  7.33908205E+00
  29   29   29     Cl   17  --   1.54876338E+02  1.67350948E+01 -1.38565989E+00  7.20612229E+00
  30   30   30     Cl   17  --   1.63128558E+02  1.71701048E+01 -1.20812111E+00  7.25848144E+00
  31   31   31     Rb   37  --   2.40642562E+02  3.52204453E+01  1.91904515E+00  8.73966037E+00
  32   32   32     Rb   37  --   2.34835474E+02  3.52556993E+01  1.52723152E+00  8.70445436E+00
  33   33   33     Rb   37  --   2.80711770E+02  3.66488689E+01  1.81840610E+00  8.76860679E+00
  34   34   34     Rb   37  --   2.35835624E+02  3.58899201E+01  1.52307443E+00  8.70459230E+00
  35   35   35     Rb   37  --   2.41063505E+02  3.53395331E+01  1.96938992E+00  8.74725865E+00
  36   36   36     Rb   37  --   2.78622327E+02  3.61380249E+01  1.92161004E+00  8.78078281E+00
  37   37   37     Er   68  --   1.70824067E+02  6.82511713E+01  3.99392563E+00  8.46398890E+00
  38   38   38     Er   68  --   1.71113067E+02  6.83894984E+01  3.97802787E+00  8.45807830E+00
  39   39   39     Er   68  --   1.80987634E+02  6.75594123E+01  3.74039152E+00  8.43909805E+00
  40   40   40     Er   68  --   1.80343478E+02  6.71725443E+01  3.76683731E+00  8.44786111E+00
------------------------------------------------------------------------------------------------
  Sum                            5.38775745E+03  7.82158903E+02  3.21590310E-10  2.76000005E+02
```

critic2 took 15.1 s, reading the grids included, with 16 threads (AMD EPYC).

| Element | Valence | Mean N | Hirshfeld charge (e) | Bader charge (e) |
| --- | --- | --- | --- | --- |
| Rb | 9 | 8.741 | +0.259 | +0.848 |
| Er | 9 | 8.452 | +0.548 | +2.064 |
| Cl | 7 | 7.262 | -0.262 | -0.807 |
| O | 6 | 6.091 | -0.091 | -0.354 |

The nominal charges are oxidation states that were assumed with the composition, and not calculated, so they need not be this structure's. Against them the mean Bader charges are Rb +0.85 for +1 (85%), Er +2.06 for +3 (69%), Cl -0.81 for +5 (the opposite sign) and O -0.35 for -2 (18%).

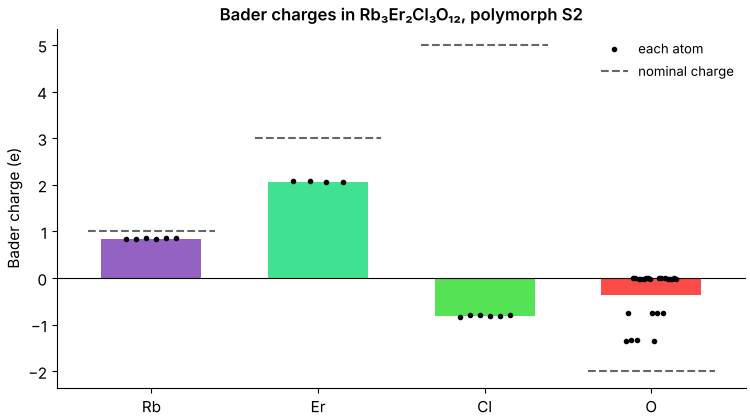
The Bader charge of each atom (dots) and each element's mean (bars), with the assumed nominal charges (dashed).

Neighbours are pairs with no third atom in the sphere that they span, and within 1.2 times either atom's nearest distance, with each distance scaled by the two covalent radii. A contact with under a fifth of the density of the densest one between the same elements is left out, as is one whose line dips twice. Along each pair's straight line the density of all electrons was interpolated, and its least value found. That lies close to the bond critical point of an unbent bond. It is low where closed shells touch, and higher where electrons are shared. Its place divides the distance into two radii.

| Pair | Distance (Å) | In the cell | Least density (e/Å³) | First radius (Å) | Second radius (Å) |
| --- | --- | --- | --- | --- | --- |
| O19–O22 | 1.208 | 1 | 3.733 | 0.60 | 0.60 |
| O10–O7 | 1.209 | 1 | 3.729 | 0.60 | 0.60 |
| O11–O8 | 1.209 | 1 | 3.730 | 0.60 | 0.60 |
| O12–O16 | 1.209 | 1 | 3.731 | 0.60 | 0.60 |
| O17–O9 | 1.209 | 1 | 3.724 | 0.60 | 0.60 |
| O20–O23 | 1.209 | 1 | 3.727 | 0.60 | 0.60 |
| O21–O5 | 1.209 | 1 | 3.727 | 0.60 | 0.60 |
| O24–O4 | 1.209 | 1 | 3.724 | 0.60 | 0.60 |
| Er4–O6 | 2.130 | 1 | 0.649 | 1.13 | 1.00 |
| Er3–O3 | 2.131 | 1 | 0.648 | 1.13 | 1.00 |
| Er3–O6 | 2.143 | 1 | 0.620 | 1.14 | 1.01 |
| Er4–O3 | 2.144 | 1 | 0.619 | 1.14 | 1.01 |
| Er2–O1 | 2.154 | 1 | 0.604 | 1.14 | 1.01 |
| Er1–O14 | 2.158 | 1 | 0.598 | 1.14 | 1.01 |
| Er3–O1 | 2.217 | 1 | 0.527 | 1.18 | 1.04 |
| Er4–O14 | 2.221 | 1 | 0.522 | 1.18 | 1.04 |
| Er2–O14 | 2.235 | 1 | 0.512 | 1.18 | 1.05 |
| Er1–O1 | 2.239 | 1 | 0.507 | 1.19 | 1.05 |
| Er2–O6 | 2.301 | 1 | 0.428 | 1.20 | 1.10 |
| Er1–O3 | 2.303 | 1 | 0.425 | 1.20 | 1.11 |
| Er4–O15 | 2.366 | 1 | 0.368 | 1.23 | 1.14 |
| Er3–O18 | 2.369 | 1 | 0.366 | 1.23 | 1.14 |
| Er2–O13 | 2.370 | 1 | 0.344 | 1.23 | 1.14 |
| Er1–O2 | 2.371 | 1 | 0.343 | 1.23 | 1.14 |
| Er1–O18 | 2.386 | 1 | 0.335 | 1.24 | 1.15 |
| Er2–O15 | 2.392 | 1 | 0.330 | 1.24 | 1.15 |
| Er1–O13 | 2.399 | 1 | 0.339 | 1.25 | 1.15 |
| Er2–O2 | 2.407 | 1 | 0.332 | 1.25 | 1.16 |
| Er4–O2 | 2.414 | 1 | 0.323 | 1.26 | 1.16 |
| Er3–O13 | 2.421 | 1 | 0.317 | 1.26 | 1.16 |
| Er1–O15 | 2.642 | 1 | 0.181 | 1.37 | 1.27 |
| Er2–O18 | 2.651 | 1 | 0.178 | 1.38 | 1.27 |
| Er3–Cl3 | 2.752 | 1 | 0.253 | 1.32 | 1.43 |
| Er4–Cl2 | 2.753 | 1 | 0.254 | 1.32 | 1.43 |
| Er1–Cl6 | 2.835 | 1 | 0.208 | 1.36 | 1.47 |
| Er2–Cl5 | 2.837 | 1 | 0.204 | 1.36 | 1.48 |
| Rb4–Cl5 | 3.106 | 1 | 0.113 | 1.52 | 1.58 |
| Rb5–Cl6 | 3.107 | 1 | 0.114 | 1.52 | 1.58 |
| Rb2–Cl3 | 3.122 | 1 | 0.110 | 1.53 | 1.59 |
| Rb1–Cl2 | 3.127 | 1 | 0.110 | 1.53 | 1.59 |
| Rb3–Cl4 | 3.131 | 1 | 0.110 | 1.53 | 1.60 |
| Rb3–Cl4 | 3.133 | 1 | 0.109 | 1.54 | 1.60 |
| Rb6–Cl1 | 3.146 | 1 | 0.106 | 1.54 | 1.60 |
| Rb1–Cl6 | 3.147 | 1 | 0.106 | 1.54 | 1.60 |
| Rb2–Cl5 | 3.147 | 1 | 0.105 | 1.54 | 1.60 |
| Rb6–Cl1 | 3.150 | 1 | 0.106 | 1.54 | 1.61 |
| Rb4–Cl3 | 3.151 | 1 | 0.104 | 1.54 | 1.61 |
| Rb3–Cl1 | 3.153 | 1 | 0.105 | 1.54 | 1.61 |
| Rb5–Cl2 | 3.154 | 1 | 0.104 | 1.55 | 1.61 |
| Rb3–Cl1 | 3.156 | 1 | 0.104 | 1.55 | 1.61 |
| Rb4–Cl5 | 3.157 | 1 | 0.103 | 1.55 | 1.61 |
| Rb5–Cl6 | 3.159 | 1 | 0.103 | 1.55 | 1.61 |
| Rb6–Cl4 | 3.159 | 1 | 0.104 | 1.55 | 1.61 |
| Rb6–Cl4 | 3.161 | 1 | 0.103 | 1.55 | 1.61 |
| Rb2–Cl5 | 3.172 | 1 | 0.099 | 1.55 | 1.62 |
| Rb1–Cl6 | 3.177 | 1 | 0.098 | 1.56 | 1.62 |
| Rb4–Cl3 | 3.185 | 1 | 0.096 | 1.56 | 1.62 |
| Rb5–Cl2 | 3.188 | 1 | 0.096 | 1.56 | 1.63 |
| Rb2–Cl3 | 3.197 | 1 | 0.095 | 1.57 | 1.63 |
| Rb1–Cl2 | 3.206 | 1 | 0.094 | 1.57 | 1.64 |
| Rb6–Cl3 | 3.253 | 1 | 0.080 | 1.59 | 1.66 |
| Rb3–Cl5 | 3.263 | 1 | 0.080 | 1.60 | 1.66 |
| Rb4–Cl4 | 3.333 | 1 | 0.074 | 1.63 | 1.70 |
| Rb2–Cl1 | 3.347 | 1 | 0.071 | 1.64 | 1.71 |
| Rb1–O3 | 2.722 | 1 | 0.156 | 1.42 | 1.31 |
| Rb5–O14 | 2.724 | 1 | 0.158 | 1.42 | 1.31 |
| Rb4–O1 | 2.757 | 1 | 0.147 | 1.43 | 1.32 |
| Rb2–O6 | 2.761 | 1 | 0.144 | 1.46 | 1.30 |
| Rb6–O12 | 3.123 | 1 | 0.049 | 1.69 | 1.44 |
| Rb6–O21 | 3.132 | 1 | 0.049 | 1.69 | 1.44 |
| Rb5–O22 | 3.187 | 1 | 0.042 | 1.72 | 1.47 |
| Rb5–O15 | 3.237 | 1 | 0.042 | 1.72 | 1.52 |
| Rb3–O24 | 3.242 | 1 | 0.037 | 1.75 | 1.49 |
| Rb3–O9 | 3.244 | 1 | 0.037 | 1.75 | 1.49 |
| Rb5–O20 | 3.261 | 1 | 0.036 | 1.76 | 1.50 |
| Rb4–O18 | 3.294 | 1 | 0.037 | 1.75 | 1.55 |
| Rb5–Er4 | 3.988 | 1 | 0.023 | 1.99 | 1.99 |
| Rb4–Er3 | 4.012 | 1 | 0.023 | 2.01 | 2.01 |
| Rb1–Er1 | 4.022 | 1 | 0.025 | 1.97 | 2.05 |
| Rb1–Er4 | 4.043 | 1 | 0.025 | 1.98 | 2.06 |
| Rb2–Er2 | 4.064 | 1 | 0.024 | 1.99 | 2.07 |
| Rb2–Er3 | 4.081 | 1 | 0.024 | 2.00 | 2.08 |
| Rb2–Rb4 | 4.323 | 1 | 0.015 | 2.16 | 2.16 |
| Rb1–Rb5 | 4.336 | 1 | 0.016 | 2.17 | 2.17 |
| Rb3–Rb6 | 4.411 | 1 | 0.017 | 2.21 | 2.21 |
| Rb3–Rb6 | 4.425 | 1 | 0.017 | 2.21 | 2.21 |
| Rb2–Rb4 | 4.434 | 1 | 0.016 | 2.22 | 2.22 |
| Rb1–Rb5 | 4.457 | 1 | 0.016 | 2.23 | 2.23 |
| Rb3–Rb4 | 4.527 | 1 | 0.014 | 2.26 | 2.26 |

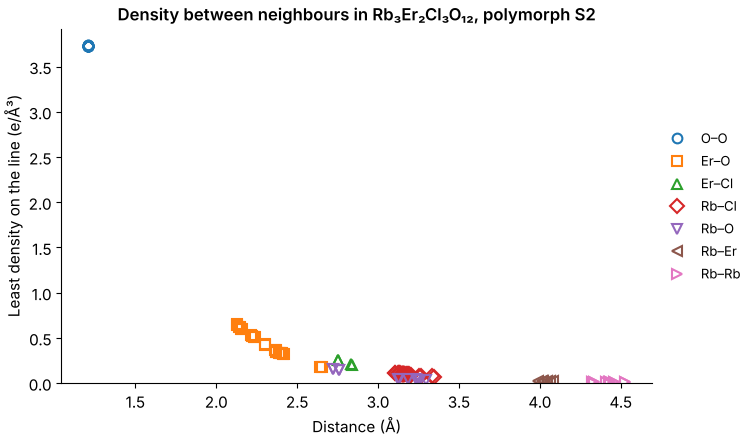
The least electron density on the straight line between each pair of neighbours, against their distance.

This is the density in e/Å³ along the densest contact of each pair of elements, against the share of the way from the first atom to the second.

| Share | O–O, 1.21 Å | Er–O, 2.13 Å | Er–Cl, 2.75 Å | Rb–Cl, 3.11 Å | Rb–O, 2.72 Å | Rb–Er, 4.02 Å | Rb–Rb, 4.42 Å |
| --- | --- | --- | --- | --- | --- | --- | --- |
| 0.15 | 15.3 | 71.4 | 24.1 | 6.43 | 11.9 | 2.85 | 2.3 |
| 0.20 | 7.2 | 21 | 7.78 | 2.66 | 3.68 | 1.39 | 1.01 |
| 0.25 | 5.59 | 8.66 | 3.64 | 1.54 | 2.14 | 0.6 | 0.379 |
| 0.30 | 4.92 | 4.62 | 1.74 | 0.826 | 1.29 | 0.238 | 0.136 |
| 0.35 | 4.41 | 2.59 | 0.822 | 0.419 | 0.732 | 0.0955 | 0.0522 |
| 0.40 | 4.04 | 1.47 | 0.423 | 0.217 | 0.404 | 0.0438 | 0.0263 |
| 0.45 | 3.81 | 0.909 | 0.276 | 0.132 | 0.234 | 0.0279 | 0.0189 |
| 0.50 | 3.73 | 0.68 | 0.259 | 0.115 | 0.165 | 0.0255 | 0.0174 |
| 0.55 | 3.81 | 0.663 | 0.324 | 0.15 | 0.166 | 0.0296 | 0.0188 |
| 0.60 | 4.04 | 0.813 | 0.467 | 0.24 | 0.231 | 0.0413 | 0.0262 |
| 0.65 | 4.41 | 1.15 | 0.71 | 0.413 | 0.38 | 0.0753 | 0.0521 |
| 0.70 | 4.92 | 1.75 | 1.08 | 0.718 | 0.683 | 0.19 | 0.136 |
| 0.75 | 5.6 | 2.71 | 1.56 | 1.19 | 1.29 | 0.587 | 0.379 |
| 0.80 | 7.19 | 4.17 | 2.03 | 1.77 | 2.44 | 1.88 | 1.01 |
| 0.85 | 15.3 | 6.1 | 3.59 | 2.55 | 4.42 | 5.69 | 2.3 |

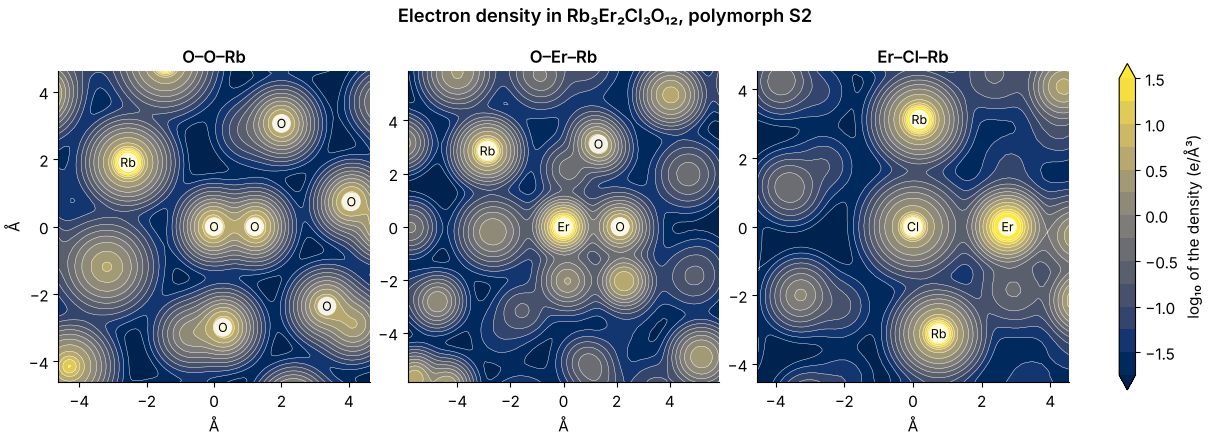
The density of all electrons in planes through O–O–Rb, O–Er–Rb and Er–Cl–Rb, with contours a quarter of a decade apart. Atoms within 0.35 Å of a plane are labelled.

The electron localisation function, ELF, is near 1 where electrons pair, 0.5 in a uniform gas, and near 0 between closed shells. It was found from the smooth valence orbitals, as the mean of the two spins', on a grid of 40×40×126 points, so it is only qualitative near a nucleus, and means nothing inside the cores. These are its values along the same lines.

| Share | O–O | Er–O | Er–Cl | Rb–Cl | Rb–O | Rb–Er | Rb–Rb |
| --- | --- | --- | --- | --- | --- | --- | --- |
| 0.25 | 0.47 | 0.14 | 0.41 | 0.89 | 0.89 | 0.84 | 0.77 |
| 0.30 | 0.59 | 0.21 | 0.45 | 0.85 | 0.88 | 0.66 | 0.41 |
| 0.35 | 0.69 | 0.23 | 0.37 | 0.69 | 0.81 | 0.24 | 0.07 |
| 0.40 | 0.76 | 0.21 | 0.21 | 0.32 | 0.56 | 0.04 | 0.01 |
| 0.45 | 0.80 | 0.20 | 0.13 | 0.07 | 0.21 | 0.01 | 0.01 |
| 0.50 | 0.82 | 0.24 | 0.20 | 0.06 | 0.07 | 0.01 | 0.01 |
| 0.55 | 0.80 | 0.37 | 0.49 | 0.22 | 0.08 | 0.01 | 0.01 |
| 0.60 | 0.76 | 0.57 | 0.75 | 0.59 | 0.28 | 0.02 | 0.01 |
| 0.65 | 0.69 | 0.75 | 0.84 | 0.80 | 0.60 | 0.03 | 0.07 |
| 0.70 | 0.59 | 0.82 | 0.87 | 0.86 | 0.78 | 0.13 | 0.42 |
| 0.75 | 0.47 | 0.82 | 0.86 | 0.88 | 0.84 | 0.34 | 0.77 |

| Pair | Mean ELF where the density is least |
| --- | --- |
| O–O | 0.82 |
| Er–O | 0.20 |
| Er–Cl | 0.13 |
| Rb–Cl | 0.04 |
| Rb–O | 0.03 |
| Rb–Er | 0.01 |
| Rb–Rb | 0.01 |

Its maxima above 0.6 that lie over 0.45 Å from every nucleus mark bonding pairs, lone pairs, or the closed outer shell of an anion or a cation. One this close to a heavy atom can lie inside its core. In a void with almost no density the function is unreliable. Those over 0.5 Å beyond the nearest atom's covalent radius aren't listed. This is the highest beside each site.

| Nearest site | ELF | Fractional position | Distance (Å) | Next nearest | Its distance (Å) |
| --- | --- | --- | --- | --- | --- |
| O15 | 0.91 | 0.700 0.275 0.841 | 0.61 | O13 | 1.68 |
| O18 | 0.91 | 0.625 0.650 0.937 | 0.60 | O2 | 1.70 |
| O13 | 0.91 | 0.700 0.175 0.937 | 0.59 | O15 | 1.75 |
| O2 | 0.91 | 0.650 0.775 0.841 | 0.64 | O18 | 1.80 |
| O17 | 0.90 | 0.650 0.500 0.413 | 0.60 | O9 | 1.61 |
| O16 | 0.90 | 0.875 0.025 0.421 | 0.60 | O12 | 1.62 |
| O11 | 0.90 | 0.050 0.925 0.532 | 0.59 | O8 | 1.61 |
| O5 | 0.90 | 0.150 0.225 0.421 | 0.59 | O21 | 1.62 |
| O4 | 0.90 | 0.250 0.750 0.437 | 0.60 | O24 | 1.63 |
| O22 | 0.90 | 0.025 0.500 0.603 | 0.60 | O19 | 1.63 |
| O19 | 0.90 | 0.125 0.550 0.508 | 0.58 | O22 | 1.62 |
| O23 | 0.90 | 0.550 0.175 0.508 | 0.59 | O20 | 1.63 |
| O9 | 0.90 | 0.850 0.450 0.341 | 0.61 | O17 | 1.62 |
| O12 | 0.90 | 0.650 0.950 0.349 | 0.60 | O16 | 1.62 |
| O21 | 0.90 | 0.325 0.225 0.341 | 0.59 | O5 | 1.60 |
| O7 | 0.90 | 0.525 0.750 0.603 | 0.56 | O10 | 1.61 |
| O24 | 0.90 | 0.150 0.725 0.341 | 0.61 | O4 | 1.62 |
| O20 | 0.90 | 0.775 0.225 0.587 | 0.57 | O23 | 1.62 |
| Rb5 | 0.90 | 0.850 0.475 0.738 | 0.74 | O14 | 2.48 |
| O10 | 0.90 | 0.700 0.775 0.532 | 0.56 | O7 | 1.57 |
| Rb1 | 0.90 | 0.475 0.975 0.746 | 0.75 | O3 | 2.44 |
| O8 | 0.90 | 0.200 0.025 0.611 | 0.56 | O11 | 1.60 |
| Rb4 | 0.90 | 0.500 0.600 0.087 | 0.77 | Cl5 | 2.73 |
| Rb2 | 0.90 | 0.900 0.100 0.087 | 0.77 | Cl1 | 2.72 |
| Rb3 | 0.90 | 0.875 0.625 0.206 | 0.75 | Cl4 | 2.64 |
| Rb6 | 0.90 | 0.425 0.150 0.214 | 0.75 | Cl4 | 2.64 |
| Cl2 | 0.89 | 0.825 0.975 0.683 | 0.78 | O20 | 2.68 |
| Cl6 | 0.89 | 0.500 0.300 0.706 | 0.80 | Rb5 | 2.67 |
| Cl5 | 0.89 | 0.825 0.625 0.071 | 0.79 | Rb4 | 2.56 |
| Cl3 | 0.89 | 0.500 0.950 0.095 | 0.78 | Rb4 | 2.66 |
| Cl4 | 0.88 | 0.375 0.500 0.238 | 0.78 | Rb3 | 2.59 |
| Cl1 | 0.88 | 0.075 0.000 0.230 | 0.78 | Rb6 | 2.55 |
| O6 | 0.85 | 0.075 0.900 0.968 | 0.62 | Er3 | 2.13 |
| O3 | 0.85 | 0.300 0.025 0.817 | 0.59 | Rb1 | 2.14 |
| O14 | 0.85 | 0.100 0.525 0.810 | 0.63 | Er1 | 2.13 |
| O1 | 0.85 | 0.275 0.400 0.968 | 0.58 | Rb4 | 2.18 |

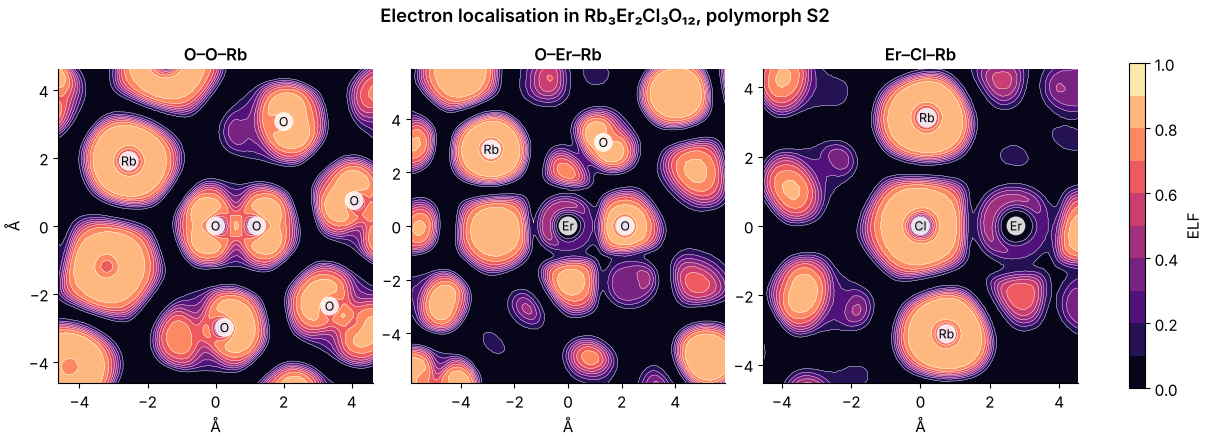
The electron localisation function of the valence electrons in planes through O–O–Rb, O–Er–Rb and Er–Cl–Rb. Atoms within 0.35 Å of a plane are labelled, and values inside their cores mean nothing. Any specks or ragged edges where the density is low are numerical noise.

VASP averages an electron's electrostatic energy in the smooth density over a small sphere round each nucleus. Between atoms of one element, a lower energy tends to bind the core electrons more tightly. It isn't a core level, which also feels exchange and correlation, and the true shape of the atom's own shells inside its sphere. So calculated core levels can split by more or less. These are VASP's values in eV, with the atoms in order of atomic number.

```
 average (electrostatic) potential at core
       1-120.4051       2-122.9146       3-120.6495       4-127.1541       5-127.1719
       6-120.6379       7-127.0418       8-127.0481       9-127.1954      10-127.0204
      11-127.0295      12-127.2371      13-122.9104      14-120.4245      15-122.7529
      16-127.2258      17-127.1741      18-122.7306      19-127.0911      20-127.0495
      21-127.1847      22-127.1069      23-127.0255      24-127.1732      25-150.8697
      26-151.5811      27-151.6465      28-150.9140      29-151.3183      30-151.2050
      31 -58.5742      32 -58.3549      33 -58.7902      34 -58.3730      35 -58.5803
      36 -58.8256      37 -38.7966      38 -38.8050      39 -38.8778      40 -38.8739
```

| Site | Energy at the core (eV) | Below the element's mean (eV) | Madelung potential of the Bader charges (V) | Of the nominal charges (V) |
| --- | --- | --- | --- | --- |
| Rb1 | -58.574 | -0.01 | -6.69 | -9.37 |
| Rb2 | -58.355 | -0.23 | -6.83 | +130.68 |
| Rb3 | -58.790 | +0.21 | -6.91 | +54.24 |
| Rb4 | -58.373 | -0.21 | -6.86 | +131.05 |
| Rb5 | -58.580 | 0.00 | -6.77 | -14.61 |
| Rb6 | -58.826 | +0.24 | -6.96 | +41.95 |
| Er1 | -38.797 | -0.04 | -19.14 | +32.06 |
| Er2 | -38.805 | -0.03 | -19.17 | +61.02 |
| Er3 | -38.878 | +0.04 | -18.52 | +70.35 |
| Er4 | -38.874 | +0.04 | -18.46 | +27.82 |
| Cl1 | -150.870 | -0.39 | +5.86 | +27.56 |
| Cl2 | -151.581 | +0.33 | +6.78 | -53.58 |
| Cl3 | -151.647 | +0.39 | +7.10 | +103.45 |
| Cl4 | -150.914 | -0.34 | +5.89 | +21.42 |
| Cl5 | -151.318 | +0.06 | +6.82 | +102.35 |
| Cl6 | -151.205 | -0.05 | +6.49 | -44.87 |
| O1 | -120.405 | -4.90 | +15.97 | +123.25 |
| O2 | -122.915 | -2.39 | +7.66 | +73.64 |
| O3 | -120.650 | -4.66 | +16.05 | +77.93 |
| O4 | -127.154 | +1.85 | -0.85 | -138.39 |
| O5 | -127.172 | +1.87 | -0.84 | -139.83 |
| O6 | -120.638 | -4.67 | +15.98 | +121.08 |
| O7 | -127.042 | +1.74 | -0.70 | -123.63 |
| O8 | -127.048 | +1.74 | -0.68 | -120.28 |
| O9 | -127.195 | +1.89 | -0.30 | -91.33 |
| O10 | -127.020 | +1.71 | -0.93 | -153.86 |
| O11 | -127.029 | +1.72 | – | -153.12 |
| O12 | -127.237 | +1.93 | -0.24 | -97.07 |
| O13 | -122.910 | -2.40 | +7.59 | +101.53 |
| O14 | -120.424 | -4.88 | +16.03 | +75.22 |
| O15 | -122.753 | -2.55 | +7.33 | +73.48 |
| O16 | -127.226 | +1.92 | -0.87 | -141.51 |
| O17 | -127.174 | +1.87 | -0.86 | -137.51 |
| O18 | -122.731 | -2.58 | +7.23 | +100.91 |
| O19 | -127.091 | +1.78 | -0.89 | -155.29 |
| O20 | -127.049 | +1.74 | -0.70 | -125.53 |
| O21 | -127.185 | +1.88 | -0.33 | -93.22 |
| O22 | -127.107 | +1.80 | -0.55 | -123.38 |
| O23 | -127.025 | +1.72 | -0.88 | -155.48 |
| O24 | -127.173 | +1.87 | -0.35 | -91.37 |

The Madelung potentials are Ewald sums over point charges at the other nuclei. A higher one binds electrons more tightly, but it leaves out the atom's own charge and the shapes of its neighbours, so it need not follow small shifts. Their energy, E = ½ Σ qV, is -4.12 eV per atom with the Bader charges and 53.46 with the nominal ones.

## Local structure and the atoms' vibrations of polymorph S2

The phonons here are calculated in the learned interatomic potential that was used for the structure search.

Total scattering and X-ray absorption fine structure see distances between atoms, blurred by vibration. Neighbours tend to move together, so the blur is less than their separate motions would give. For two atoms joined by the unit vector d, the mean square relative displacement is σ² = d·U₁·d + d·U₂·d − 2⟨(d·u₁)(d·u₂)⟩, where U is an atom's own mean square displacement and the last term is summed over all the phonons with their phases.

### Polymorph S2

The phonons are the learned potential's, from a supercell of 2120 atoms and a mesh of 12×12×4 wave vectors. Distances are those of its static structure, with no thermal expansion.

#### Near contacts

Each row is a set of contacts that symmetry makes equal, in the first shell of its two elements. Two elements are listed if their shortest distance is within 1.25 times the larger of their nearest-neighbour distances. A shell ends at the widest gap in their distances that begins within 1.35 times the shortest. σ² is in Å². The last column is the share of the two atoms' separate motion at 300 K that their moving together removes.

| Pair | Length (Å) | In the primitive cell | σ² at 20 K | σ² at 100 K | σ² at 200 K | σ² at 300 K | σ² at 450 K | σ² at 600 K | Correlation |
| --- | --- | --- | --- | --- | --- | --- | --- | --- | --- |
| O–O | 1.208 | 1 | 0.0013 | 0.0013 | 0.0013 | 0.0013 | 0.0013 | 0.0014 | 99% |
| O–O | 1.208 | 1 | 0.0013 | 0.0013 | 0.0013 | 0.0013 | 0.0013 | 0.0014 | 99% |
| O–O | 1.208 | 1 | 0.0013 | 0.0013 | 0.0013 | 0.0013 | 0.0013 | 0.0014 | 100% |
| O–O | 1.208 | 1 | 0.0013 | 0.0013 | 0.0013 | 0.0013 | 0.0013 | 0.0014 | 99% |
| O–O | 1.208 | 1 | 0.0013 | 0.0013 | 0.0013 | 0.0013 | 0.0013 | 0.0014 | 100% |
| O–O | 1.208 | 1 | 0.0013 | 0.0013 | 0.0013 | 0.0013 | 0.0013 | 0.0014 | 100% |
| O–O | 1.208 | 1 | 0.0013 | 0.0013 | 0.0013 | 0.0013 | 0.0013 | 0.0014 | 99% |
| O–O | 1.208 | 1 | 0.0013 | 0.0013 | 0.0013 | 0.0013 | 0.0013 | 0.0014 | 99% |
| O–O | 1.508 | 1 | 0.0025 | 0.0025 | 0.0025 | 0.0026 | 0.0029 | 0.0034 | 94% |
| O–O | 1.508 | 1 | 0.0025 | 0.0025 | 0.0025 | 0.0026 | 0.0029 | 0.0034 | 94% |
| Cl–O | 3.409 | 1 | 0.0054 | 0.0066 | 0.0096 | 0.0131 | 0.0187 | 0.0245 | 53% |
| Cl–O | 3.418 | 1 | 0.0054 | 0.0067 | 0.0098 | 0.0134 | 0.0192 | 0.0251 | 52% |
| Cl–O | 3.464 | 1 | 0.0056 | 0.0073 | 0.0108 | 0.0150 | 0.0215 | 0.0282 | 49% |
| Cl–O | 3.468 | 1 | 0.0056 | 0.0072 | 0.0107 | 0.0147 | 0.0212 | 0.0278 | 51% |
| Cl–O | 3.481 | 1 | 0.0190 | 0.0462 | 0.0876 | 0.1300 | 0.1941 | 0.2583 | 16% |
| Cl–O | 3.510 | 1 | 0.0159 | 0.0411 | 0.0783 | 0.1162 | 0.1735 | 0.2309 | 15% |
| Cl–O | 3.520 | 1 | 0.0071 | 0.0091 | 0.0141 | 0.0197 | 0.0286 | 0.0377 | 51% |
| Cl–O | 3.534 | 1 | 0.0184 | 0.0418 | 0.0786 | 0.1165 | 0.1738 | 0.2312 | 16% |
| Cl–O | 3.535 | 1 | 0.0055 | 0.0068 | 0.0098 | 0.0134 | 0.0191 | 0.0250 | 55% |
| Cl–O | 3.536 | 1 | 0.0055 | 0.0068 | 0.0099 | 0.0136 | 0.0194 | 0.0254 | 54% |
| Cl–O | 3.543 | 1 | 0.0071 | 0.0092 | 0.0142 | 0.0199 | 0.0289 | 0.0380 | 50% |
| Cl–O | 3.554 | 1 | 0.0169 | 0.0437 | 0.0834 | 0.1239 | 0.1849 | 0.2462 | 13% |
| Cl–O | 3.582 | 1 | 0.0053 | 0.0066 | 0.0095 | 0.0129 | 0.0185 | 0.0242 | 57% |
| Cl–O | 3.596 | 1 | 0.0053 | 0.0066 | 0.0095 | 0.0130 | 0.0186 | 0.0243 | 56% |
| Cl–O | 3.598 | 1 | 0.0084 | 0.0112 | 0.0179 | 0.0254 | 0.0372 | 0.0491 | 45% |
| Cl–O | 3.615 | 1 | 0.0084 | 0.0113 | 0.0181 | 0.0257 | 0.0375 | 0.0496 | 43% |
| Cl–O | 3.637 | 1 | 0.0174 | 0.0466 | 0.0892 | 0.1327 | 0.1981 | 0.2638 | 13% |
| Cl–O | 3.638 | 1 | 0.0201 | 0.0475 | 0.0901 | 0.1337 | 0.1996 | 0.2657 | 22% |
| Cl–O | 3.641 | 1 | 0.0256 | 0.0757 | 0.1466 | 0.2186 | 0.3269 | 0.4354 | 10% |
| Cl–O | 3.659 | 1 | 0.0227 | 0.0586 | 0.1123 | 0.1670 | 0.2495 | 0.3322 | 22% |
| Cl–O | 3.743 | 1 | 0.0066 | 0.0092 | 0.0145 | 0.0206 | 0.0299 | 0.0394 | 45% |
| Cl–O | 3.752 | 1 | 0.0223 | 0.0702 | 0.1364 | 0.2035 | 0.3044 | 0.4054 | 7% |
| Cl–O | 3.753 | 1 | 0.0243 | 0.0682 | 0.1315 | 0.1958 | 0.2927 | 0.3898 | 10% |
| Cl–O | 3.754 | 1 | 0.0066 | 0.0091 | 0.0144 | 0.0203 | 0.0295 | 0.0389 | 44% |
| Cl–O | 3.777 | 1 | 0.0201 | 0.0563 | 0.1086 | 0.1617 | 0.2416 | 0.3218 | 15% |
| Cl–O | 3.784 | 1 | 0.0204 | 0.0579 | 0.1119 | 0.1666 | 0.2491 | 0.3317 | 15% |
| Cl–O | 3.799 | 1 | 0.0203 | 0.0570 | 0.1099 | 0.1637 | 0.2446 | 0.3258 | 12% |
| Cl–O | 3.803 | 1 | 0.0276 | 0.0835 | 0.1623 | 0.2420 | 0.3620 | 0.4823 | 15% |
| Cl–O | 3.806 | 1 | 0.0065 | 0.0089 | 0.0140 | 0.0198 | 0.0288 | 0.0379 | 46% |
| Cl–O | 3.815 | 1 | 0.0066 | 0.0089 | 0.0141 | 0.0199 | 0.0289 | 0.0381 | 46% |
| Cl–O | 3.839 | 1 | 0.0238 | 0.0741 | 0.1442 | 0.2152 | 0.3219 | 0.4288 | 11% |
| Cl–O | 3.859 | 1 | 0.0457 | 0.1708 | 0.3368 | 0.5037 | 0.7547 | 1.0058 | 15% |
| Rb–O | 2.753 | 1 | 0.0048 | 0.0068 | 0.0106 | 0.0148 | 0.0215 | 0.0283 | 62% |
| Rb–O | 2.764 | 1 | 0.0051 | 0.0071 | 0.0111 | 0.0156 | 0.0226 | 0.0298 | 62% |
| Rb–O | 2.790 | 1 | 0.0050 | 0.0069 | 0.0106 | 0.0147 | 0.0213 | 0.0281 | 62% |
| Rb–O | 2.796 | 1 | 0.0048 | 0.0067 | 0.0104 | 0.0146 | 0.0211 | 0.0278 | 60% |
| Er–O | 2.154 | 1 | 0.0027 | 0.0028 | 0.0032 | 0.0038 | 0.0050 | 0.0064 | 75% |
| Er–O | 2.155 | 1 | 0.0027 | 0.0028 | 0.0033 | 0.0040 | 0.0052 | 0.0066 | 86% |
| Er–O | 2.157 | 1 | 0.0027 | 0.0028 | 0.0032 | 0.0039 | 0.0051 | 0.0065 | 75% |
| Er–O | 2.158 | 1 | 0.0027 | 0.0028 | 0.0033 | 0.0040 | 0.0053 | 0.0068 | 86% |
| Er–O | 2.166 | 1 | 0.0027 | 0.0028 | 0.0032 | 0.0040 | 0.0052 | 0.0067 | 76% |
| Er–O | 2.172 | 1 | 0.0027 | 0.0028 | 0.0033 | 0.0041 | 0.0054 | 0.0069 | 75% |
| Er–O | 2.219 | 1 | 0.0029 | 0.0032 | 0.0039 | 0.0050 | 0.0068 | 0.0087 | 70% |
| Er–O | 2.224 | 1 | 0.0029 | 0.0032 | 0.0040 | 0.0051 | 0.0070 | 0.0090 | 69% |
| Er–O | 2.260 | 1 | 0.0034 | 0.0036 | 0.0046 | 0.0059 | 0.0081 | 0.0104 | 77% |
| Er–O | 2.261 | 1 | 0.0034 | 0.0037 | 0.0046 | 0.0059 | 0.0082 | 0.0106 | 76% |
| Er–O | 2.305 | 1 | 0.0033 | 0.0036 | 0.0047 | 0.0061 | 0.0084 | 0.0109 | 59% |
| Er–O | 2.311 | 1 | 0.0033 | 0.0037 | 0.0048 | 0.0062 | 0.0087 | 0.0112 | 58% |
| Er–O | 2.373 | 1 | 0.0039 | 0.0042 | 0.0055 | 0.0073 | 0.0102 | 0.0132 | 65% |
| Er–O | 2.373 | 1 | 0.0039 | 0.0042 | 0.0055 | 0.0073 | 0.0102 | 0.0133 | 64% |
| Er–O | 2.376 | 1 | 0.0035 | 0.0038 | 0.0049 | 0.0064 | 0.0088 | 0.0114 | 55% |
| Er–O | 2.376 | 1 | 0.0035 | 0.0038 | 0.0049 | 0.0063 | 0.0088 | 0.0113 | 56% |
| Er–O | 2.399 | 1 | 0.0044 | 0.0049 | 0.0067 | 0.0090 | 0.0128 | 0.0167 | 62% |
| Er–O | 2.399 | 1 | 0.0045 | 0.0049 | 0.0067 | 0.0090 | 0.0128 | 0.0167 | 63% |
| Er–O | 2.415 | 1 | 0.0045 | 0.0049 | 0.0067 | 0.0090 | 0.0127 | 0.0166 | 65% |
| Er–O | 2.416 | 1 | 0.0045 | 0.0050 | 0.0067 | 0.0090 | 0.0128 | 0.0167 | 65% |
| Er–O | 2.416 | 1 | 0.0035 | 0.0040 | 0.0054 | 0.0071 | 0.0100 | 0.0130 | 54% |
| Er–O | 2.417 | 1 | 0.0036 | 0.0041 | 0.0054 | 0.0072 | 0.0101 | 0.0131 | 54% |
| Er–O | 2.594 | 1 | 0.0054 | 0.0075 | 0.0119 | 0.0169 | 0.0246 | 0.0324 | 17% |
| Er–O | 2.597 | 1 | 0.0054 | 0.0076 | 0.0120 | 0.0169 | 0.0247 | 0.0326 | 17% |
| Rb–Cl | 3.109 | 1 | 0.0042 | 0.0056 | 0.0090 | 0.0128 | 0.0187 | 0.0248 | 64% |
| Rb–Cl | 3.112 | 1 | 0.0043 | 0.0055 | 0.0089 | 0.0127 | 0.0186 | 0.0246 | 62% |
| Rb–Cl | 3.112 | 1 | 0.0043 | 0.0057 | 0.0092 | 0.0131 | 0.0193 | 0.0255 | 64% |
| Rb–Cl | 3.114 | 1 | 0.0043 | 0.0056 | 0.0091 | 0.0129 | 0.0190 | 0.0251 | 62% |
| Rb–Cl | 3.128 | 1 | 0.0045 | 0.0061 | 0.0100 | 0.0143 | 0.0211 | 0.0279 | 64% |
| Rb–Cl | 3.129 | 1 | 0.0045 | 0.0061 | 0.0100 | 0.0144 | 0.0211 | 0.0280 | 64% |
| Rb–Cl | 3.145 | 1 | 0.0045 | 0.0060 | 0.0097 | 0.0139 | 0.0205 | 0.0271 | 61% |
| Rb–Cl | 3.147 | 1 | 0.0045 | 0.0060 | 0.0098 | 0.0141 | 0.0207 | 0.0274 | 60% |
| Rb–Cl | 3.147 | 1 | 0.0045 | 0.0060 | 0.0098 | 0.0141 | 0.0207 | 0.0274 | 61% |
| Rb–Cl | 3.148 | 1 | 0.0047 | 0.0065 | 0.0108 | 0.0156 | 0.0230 | 0.0304 | 64% |
| Rb–Cl | 3.149 | 1 | 0.0045 | 0.0061 | 0.0101 | 0.0145 | 0.0213 | 0.0282 | 62% |
| Rb–Cl | 3.149 | 1 | 0.0045 | 0.0063 | 0.0105 | 0.0150 | 0.0221 | 0.0293 | 58% |
| Rb–Cl | 3.150 | 1 | 0.0045 | 0.0063 | 0.0104 | 0.0150 | 0.0221 | 0.0292 | 58% |
| Rb–Cl | 3.151 | 1 | 0.0047 | 0.0066 | 0.0109 | 0.0158 | 0.0232 | 0.0307 | 65% |
| Rb–Cl | 3.152 | 1 | 0.0047 | 0.0066 | 0.0110 | 0.0158 | 0.0233 | 0.0309 | 64% |
| Rb–Cl | 3.154 | 1 | 0.0047 | 0.0066 | 0.0110 | 0.0159 | 0.0234 | 0.0310 | 64% |
| Rb–Cl | 3.156 | 1 | 0.0048 | 0.0067 | 0.0111 | 0.0160 | 0.0236 | 0.0312 | 64% |
| Rb–Cl | 3.157 | 1 | 0.0046 | 0.0065 | 0.0109 | 0.0156 | 0.0230 | 0.0305 | 57% |
| Rb–Cl | 3.157 | 1 | 0.0047 | 0.0066 | 0.0111 | 0.0160 | 0.0235 | 0.0311 | 59% |
| Rb–Cl | 3.159 | 1 | 0.0048 | 0.0067 | 0.0112 | 0.0162 | 0.0238 | 0.0316 | 63% |
| Rb–Cl | 3.167 | 1 | 0.0047 | 0.0066 | 0.0109 | 0.0157 | 0.0232 | 0.0307 | 57% |
| Rb–Cl | 3.170 | 1 | 0.0047 | 0.0066 | 0.0111 | 0.0160 | 0.0235 | 0.0311 | 57% |
| Rb–Cl | 3.180 | 1 | 0.0046 | 0.0065 | 0.0109 | 0.0157 | 0.0231 | 0.0306 | 54% |
| Rb–Cl | 3.185 | 1 | 0.0047 | 0.0067 | 0.0111 | 0.0161 | 0.0237 | 0.0313 | 55% |
| Rb–Cl | 3.251 | 1 | 0.0065 | 0.0105 | 0.0186 | 0.0272 | 0.0404 | 0.0537 | 68% |
| Rb–Cl | 3.266 | 1 | 0.0067 | 0.0112 | 0.0201 | 0.0295 | 0.0438 | 0.0582 | 65% |
| Rb–Cl | 3.314 | 1 | 0.0061 | 0.0123 | 0.0224 | 0.0330 | 0.0491 | 0.0652 | 44% |
| Rb–Cl | 3.335 | 1 | 0.0068 | 0.0141 | 0.0259 | 0.0382 | 0.0568 | 0.0756 | 44% |
| Er–Cl | 2.728 | 1 | 0.0029 | 0.0034 | 0.0050 | 0.0070 | 0.0101 | 0.0133 | 79% |
| Er–Cl | 2.729 | 1 | 0.0029 | 0.0033 | 0.0049 | 0.0068 | 0.0099 | 0.0130 | 79% |
| Er–Cl | 2.805 | 1 | 0.0035 | 0.0043 | 0.0068 | 0.0097 | 0.0141 | 0.0187 | 72% |
| Er–Cl | 2.821 | 1 | 0.0035 | 0.0044 | 0.0070 | 0.0099 | 0.0145 | 0.0192 | 71% |

Where a shell is narrow, a measurement sees its thermal σ² and the static variance of its lengths added together. By kind, and split at any gap of over 0.2 Å, these are:

| Pair | Contacts in the primitive cell | Mean length (Å) | Static variance (Å²) | Thermal σ² at 20 K (Å²) | At 300 K | Range of lengths (Å) | Range of σ² at 300 K |
| --- | --- | --- | --- | --- | --- | --- | --- |
| O–O from 1.21 Å | 8 | 1.208 | 0.0000 | 0.0013 | 0.0013 | 1.208 to 1.208 | 0.0013 to 0.0013 |
| O–O from 1.51 Å | 2 | 1.508 | 0.0000 | 0.0025 | 0.0026 | 1.508 to 1.508 | 0.0026 to 0.0026 |
| Cl–O | 32 | 3.638 | 0.0176 | 0.0144 | 0.1022 | 3.409 to 3.859 | 0.0129 to 0.5037 |
| Rb–O | 4 | 2.776 | 0.0003 | 0.0049 | 0.0149 | 2.753 to 2.796 | 0.0146 to 0.0156 |
| Er–O | 24 | 2.321 | 0.0164 | 0.0036 | 0.0071 | 2.154 to 2.597 | 0.0038 to 0.0169 |
| Rb–Cl | 28 | 3.168 | 0.0031 | 0.0048 | 0.0173 | 3.109 to 3.335 | 0.0127 to 0.0382 |
| Er–Cl | 4 | 2.771 | 0.0018 | 0.0032 | 0.0084 | 2.728 to 2.821 | 0.0068 to 0.0099 |

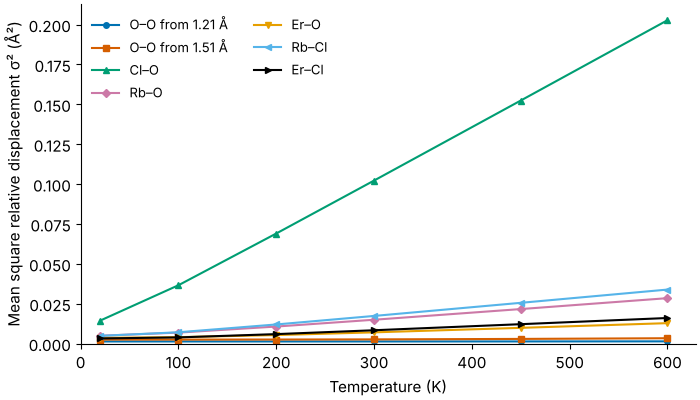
The mean σ² of each kind of near contact in S2. A stiff bond has a small value that rises slowly.

#### Pair distribution

Every pair within 13.5 Å adds a Gaussian of variance σ² at its distance. With ρᵢⱼ(r) the pairs of two elements per Å and per atom, each counted from both of its atoms, ρ the atoms per Å³ and w an element's weight, G(r) = Σ wᵢ·wⱼ·ρᵢⱼ(r)/(⟨w⟩²·r) − 4πr·ρ. Here ρ = 1/20.504. For X-rays w is taken as the atomic number, and for neutrons it is the natural element's scattering length in pymatgen's table. At 300 K, in 1/Å²:

| r (Å) | X-rays | neutrons |
| --- | --- | --- |
| 1.20 | −0.15 | 1.90 |
| 1.30 | −0.77 | −0.68 |
| 1.40 | −0.84 | −0.80 |
| 1.50 | −0.83 | −0.52 |
| 1.60 | −0.96 | −0.89 |
| 1.70 | −1.03 | −1.01 |
| 1.80 | −1.09 | −1.06 |
| 1.90 | −1.15 | −1.11 |
| 2.00 | −1.15 | −1.11 |
| 2.10 | −0.32 | −0.51 |
| 2.20 | 0.51 | 0.09 |
| 2.30 | 0.30 | −0.04 |
| 2.40 | 0.17 | −0.09 |
| 2.50 | −0.64 | −0.60 |
| 2.60 | −0.92 | −0.69 |
| 2.70 | −0.45 | −0.23 |
| 2.80 | −0.42 | −0.04 |
| 2.90 | −0.68 | 0.04 |
| 3.00 | −0.18 | 0.63 |
| 3.10 | 2.60 | 1.72 |
| 3.20 | 4.15 | 2.04 |
| 3.30 | 1.06 | 1.26 |
| 3.40 | 0.10 | 0.84 |
| 3.50 | −0.50 | 0.56 |
| 3.60 | −0.18 | 0.28 |
| 3.70 | −0.41 | −0.07 |
| 3.80 | −0.28 | −0.29 |
| 3.90 | 0.50 | −0.35 |
| 4.00 | 2.47 | −0.22 |
| 4.10 | 4.51 | 0.06 |
| 4.20 | 3.48 | 0.11 |
| 4.30 | 1.64 | 0.13 |
| 4.40 | 1.37 | 0.34 |
| 4.50 | 1.39 | 0.57 |
| 4.60 | 1.01 | 0.30 |
| 4.70 | 0.97 | −0.30 |
| 4.80 | 0.84 | −0.54 |
| 4.90 | −0.12 | −0.51 |
| 5.00 | −0.55 | −0.37 |
| 5.10 | −0.55 | −0.22 |
| 5.20 | −0.55 | −0.13 |
| 5.30 | −0.61 | −0.11 |
| 5.40 | −0.62 | −0.09 |
| 5.50 | −0.66 | −0.13 |
| 5.60 | −0.73 | −0.21 |
| 5.70 | −0.64 | −0.17 |
| 5.80 | −0.54 | −0.10 |
| 5.90 | −0.72 | −0.15 |
| 6.00 | −0.86 | −0.15 |
| 6.10 | −0.11 | 0.20 |
| 6.20 | 2.03 | 0.80 |
| 6.30 | 3.01 | 1.03 |
| 6.40 | 1.26 | 0.57 |
| 6.50 | −0.21 | −0.04 |
| 6.60 | −0.46 | −0.43 |
| 6.70 | −0.17 | −0.45 |
| 6.80 | −0.02 | −0.16 |
| 6.90 | 0.03 | 0.18 |
| 7.00 | 0.26 | 0.37 |
| 7.10 | 1.14 | 0.44 |
| 7.20 | 2.32 | 0.33 |
| 7.30 | 2.62 | 0.08 |
| 7.40 | 2.18 | −0.11 |
| 7.50 | 1.94 | −0.09 |
| 7.60 | 1.86 | 0.06 |
| 7.70 | 1.53 | 0.13 |
| 7.80 | 0.78 | 0.04 |
| 7.90 | −0.02 | −0.11 |
| 8.00 | −0.42 | −0.19 |

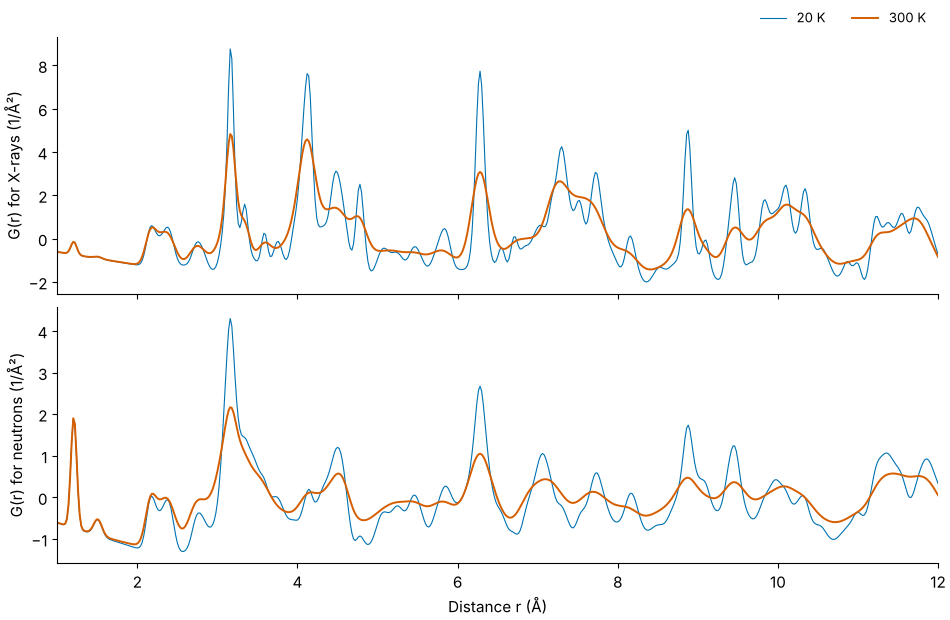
The reduced pair distribution function of S2 at 20 and 300 K, weighted for X-rays and for neutrons. The peaks' widths come from harmonic vibration alone, with no instrument's blur.

#### Kinetic energies and isotopes

An atom's kinetic energy K is half of its share of every mode's energy, and its mean force constant is its mass times its mean square angular frequency. K exceeds the classical 3kT/2 by an amount that, when hot, goes as the force constant over the mass, so among one element's sites the stiffest draws the heavy isotopes most. Modes too soft to count elsewhere are given their classical energy here. For a nominal isotope one unit heavier than the element's mean mass m, whether or not it has one, ln β = (K/kT − 3/2)/(m + 1), to first order in the mass. For the first site below at 300 K that is (50.674/25.852 − 1.5)/(16.00 + 1) = 27.07×10⁻³. Between two phases at equilibrium the difference of their 1000 ln β is the vibrational part of the fractionation, per thousand. In the heaviest elements the nucleus's size matters more.

| Element | Atoms | Nearest neighbour (Å) | K at 20 K (meV) | K at 300 K | K at 600 K | Force constant (N/m) | 1000 ln β at 300 K | At 600 K |
| --- | --- | --- | --- | --- | --- | --- | --- | --- |
| O | 1 | 2.166 | 37.079 | 50.674 | 83.851 | 163 | 27.07 | 7.16 |
| O | 1 | 1.508 | 34.457 | 50.908 | 84.311 | 179 | 27.60 | 7.69 |
| O | 1 | 2.157 | 37.703 | 51.029 | 84.040 | 168 | 27.88 | 7.38 |
| O | 1 | 1.208 | 29.431 | 57.188 | 90.471 | 399 | 41.89 | 14.69 |
| O | 1 | 1.208 | 29.544 | 57.210 | 90.489 | 400 | 41.94 | 14.71 |
| O | 1 | 2.154 | 37.758 | 51.069 | 84.064 | 169 | 27.97 | 7.40 |
| O | 1 | 1.208 | 29.892 | 57.248 | 90.507 | 400 | 42.03 | 14.74 |
| O | 1 | 1.208 | 30.081 | 57.268 | 90.517 | 400 | 42.08 | 14.75 |
| O | 1 | 1.208 | 29.735 | 57.215 | 90.485 | 399 | 41.95 | 14.71 |
| O | 1 | 1.208 | 29.337 | 57.201 | 90.486 | 399 | 41.92 | 14.71 |
| O | 1 | 1.208 | 29.608 | 57.220 | 90.493 | 400 | 41.97 | 14.72 |
| O | 1 | 1.208 | 29.595 | 57.235 | 90.504 | 400 | 42.00 | 14.73 |
| O | 1 | 1.508 | 34.478 | 50.918 | 84.315 | 179 | 27.62 | 7.69 |
| O | 1 | 2.172 | 36.931 | 50.566 | 83.789 | 161 | 26.82 | 7.09 |
| O | 1 | 1.508 | 32.141 | 49.889 | 83.765 | 165 | 25.28 | 7.06 |
| O | 1 | 1.208 | 29.498 | 57.205 | 90.484 | 399 | 41.93 | 14.71 |
| O | 1 | 1.208 | 29.473 | 57.191 | 90.471 | 399 | 41.90 | 14.69 |
| O | 1 | 1.508 | 32.083 | 49.871 | 83.757 | 165 | 25.24 | 7.06 |
| O | 1 | 1.208 | 29.584 | 57.223 | 90.498 | 400 | 41.97 | 14.73 |
| O | 1 | 1.208 | 29.753 | 57.241 | 90.507 | 400 | 42.01 | 14.74 |
| O | 1 | 1.208 | 29.792 | 57.251 | 90.512 | 400 | 42.04 | 14.74 |
| O | 1 | 1.208 | 29.835 | 57.265 | 90.523 | 401 | 42.07 | 14.75 |
| O | 1 | 1.208 | 29.620 | 57.234 | 90.503 | 400 | 42.00 | 14.73 |
| O | 1 | 1.208 | 29.868 | 57.231 | 90.493 | 399 | 41.99 | 14.72 |
| Cl | 1 | 3.148 | 11.749 | 40.088 | 78.216 | 37 | 1.39 | 0.35 |
| Cl | 1 | 2.728 | 14.957 | 40.823 | 78.589 | 58 | 2.17 | 0.55 |
| Cl | 1 | 2.729 | 15.091 | 40.864 | 78.610 | 59 | 2.21 | 0.56 |
| Cl | 1 | 3.128 | 11.952 | 40.137 | 78.241 | 39 | 1.44 | 0.36 |
| Cl | 1 | 2.821 | 14.588 | 40.709 | 78.531 | 55 | 2.05 | 0.52 |
| Cl | 1 | 2.805 | 14.431 | 40.673 | 78.513 | 54 | 2.01 | 0.51 |
| Rb | 1 | 2.753 | 8.143 | 39.459 | 77.898 | 47 | 0.30 | 0.08 |
| Rb | 1 | 2.796 | 8.575 | 39.518 | 77.928 | 51 | 0.33 | 0.08 |
| Rb | 1 | 3.128 | 7.499 | 39.352 | 77.844 | 39 | 0.26 | 0.06 |
| Rb | 1 | 2.790 | 8.558 | 39.517 | 77.928 | 50 | 0.33 | 0.08 |
| Rb | 1 | 2.764 | 8.181 | 39.460 | 77.899 | 47 | 0.31 | 0.08 |
| Rb | 1 | 3.148 | 7.559 | 39.347 | 77.842 | 39 | 0.25 | 0.06 |
| Er | 1 | 2.172 | 12.714 | 40.540 | 78.453 | 239 | 0.41 | 0.10 |
| Er | 1 | 2.166 | 12.729 | 40.544 | 78.456 | 240 | 0.41 | 0.10 |
| Er | 1 | 2.154 | 12.632 | 40.618 | 78.498 | 252 | 0.42 | 0.11 |
| Er | 1 | 2.155 | 12.611 | 40.617 | 78.497 | 252 | 0.42 | 0.11 |

### Limits

As a test, six supercells were drawn from the harmonic phonons' own distribution of displacements, with zero-point motion. This is the rms force that the harmonic constants miss in them, as a share of the whole, at the first of 100, 300 and 600 K where it passes 40%. The test's supercell is smaller than the phonons', and has harmonic constants of its own. A large share need not shift an element's mean frequency much.

| T (K) | All atoms of S2 | O | Cl | Rb | Er |
| --- | --- | --- | --- | --- | --- |
| 100 | 94% | 94% | 24% | 32% | 24% |

The motion is harmonic, so the peaks are symmetric. These values have no error bar of their own. With the force constants interpolated between the supercell's own wave vectors, S2 has imaginary modes down to 0.10i THz, which are left out of any sum that meets them. At q = (0, 0, 1/2) in the conventional cell's reciprocal axes, interpolation gives 0.10i THz, and a supercell that holds that wave vector gives 0.14 THz. So that mode is an artefact of the interpolation. The potential has no spins, so magnetic order, its heat capacity and its coupling to the lattice are left out. In S2 94% of the rms force at 100 K isn't harmonic, so its values at that temperature and above are rough. No separate long-range electric term is added to the phonons, so the splitting of longitudinal from transverse optical modes is missing at Γ and rough near it. The Cl–O shell has no clear end, as the next distance after 3.859 Å is 4.211 Å. A shell ends at the widest gap in its distances that begins within 1.35 times the shortest. For loose contacts a small change of structure can move that end far, so their counts and means can't be compared between polymorphs. The Cl–O contacts stop at 3.859 Å, and the next is at 4.211 Å.

## Optical properties of Rb3Er2Cl3O12 in polymorph S2

It is one ordered structure, in space group P1.

#### Set-up

The cell has 40 atoms, and these vectors in Å, which fix the axes x, y and z and all fractional coordinates: a₁ = (6.2631, 0.0002, 0.0014); a₂ = (-0.0489, 6.3066, 0.0027); a₃ = (-1.6848, -1.0492, 20.2120). The 4f electrons of Er are kept in the core, so their levels, moments and transitions are left out. The ground state is that of r²SCAN+rVV10 in VASP, at 600 eV on a 4×4×1 mesh, with 276 valence electrons. No Hubbard U is added. The spins are parallel, as in the relaxation, which need not be the lowest order.

```
       N       E                     dE             d eps       ncg     rms          rms(c)
DAV:   1    -0.466708332397E+03   -0.46671E+03   -0.17813E-03  9330   0.172E-01    0.760E-01
DAV:   2    -0.466708343545E+03   -0.11149E-04   -0.19391E-04  7190   0.954E-02    0.746E-01
DAV:   3    -0.466708459063E+03   -0.11552E-03   -0.12152E-03  8250   0.146E-01    0.200E+00
DAV:   4    -0.466708318953E+03    0.14011E-03   -0.64179E-04  7600   0.125E-01    0.425E-01
DAV:   5    -0.466708362168E+03   -0.43215E-04   -0.10564E-04  6750   0.638E-02
   1 F= -.46670836E+03 E0= -.46670836E+03  d E =-.105502E-04  mag=    15.9999
```

Its density was then held while many empty bands were found on other meshes. ε₂ is the sum of the squared dipoles of all the vertical transitions at each energy, broadened by Gaussians of 0.1 eV, since tetrahedra need too much memory in so large a cell. This treats electrons and holes as independent, so it has no excitons, no local fields and no transitions that need a phonon. These are the optical run's main settings.

```
ENCUT = 600
NBANDS = 374
ISMEAR = 0
SIGMA = 0.1
ISPIN = 2
METAGGA = R2SCAN
LUSE_VDW = True
BPARAM = 11.95
CPARAM = 0.0093
ICHARG = 11
LOPTICS = True
OMEGAMAX = 120
NEDOS = 12001
CSHIFT = 1e-06
```

#### Convergence

On the 3×3×1 mesh VASP's real part begins with the static tensor:

```
  frequency dependent      REAL DIELECTRIC FUNCTION (independent particle, no local field effects) density-density
     E(ev)        X           Y           Z
    0.000000    2.915609    2.787167    3.207231
```

On the 4×4×1 mesh VASP's real part begins with the static tensor:

```
  frequency dependent      REAL DIELECTRIC FUNCTION (independent particle, no local field effects) density-density
     E(ev)        X           Y           Z
    0.000000    2.936553    2.793356    3.209317
```

| Mesh | Distinct points | Bands | Complete to (eV) | Least direct gap (eV) | ε₁(0) along x | Along y | Along z | Mean |
| --- | --- | --- | --- | --- | --- | --- | --- | --- |
| 3×3×1 | 5 | 390 | 24.65 | 0.219 | 2.613 | 2.534 | 3.130 | 2.759 |
| 4×4×1 | 10 | 420 | 26.51 | 0.205 | 2.622 | 2.542 | 3.138 | 2.768 |

A run is complete up to its top band's lowest level, measured from the valence top. VASP rounds the number of bands up to suit its processors, so two meshes can have unlike numbers. The finer mesh is the one used from here on. As a check, the static limit was also summed directly from the dipoles at the mesh's points, as ε = 1 + (8π e²/V) Σ w r²/ΔE, where r² is the squared dipole as a mean over x, y and z, with e² = 14.400 eV Å, V = 798.38 Å³ and w each point's weight with its spins. That gives 2.768, against 2.980 from VASP. Up to 22 eV, where both runs are complete, this sum is 2.630 on the coarser mesh and 2.628 on the finer. The table shows how this sum and the oscillator strengths build up with the transitions' energy.

| Up to (eV) | ε₁(0) so far | Electrons' worth of strength |
| --- | --- | --- |
| 1 | 1.062 | 0.02 |
| 2 | 1.089 | 0.05 |
| 3 | 1.139 | 0.21 |
| 4 | 1.149 | 0.28 |
| 5 | 1.162 | 0.43 |
| 6 | 1.193 | 1.00 |
| 7 | 1.277 | 3.11 |
| 8 | 1.501 | 10.50 |
| 10 | 1.850 | 26.87 |
| 12 | 2.094 | 43.96 |
| 14 | 2.216 | 55.56 |
| 16 | 2.337 | 71.76 |
| 18 | 2.459 | 92.02 |
| 20 | 2.563 | 113.82 |
| 22 | 2.628 | 130.14 |
| 24 | 2.664 | 141.04 |
| 26 | 2.686 | 149.02 |
| 28 | 2.703 | 156.07 |
| 30 | 2.723 | 165.84 |
| all | 2.768 | 195.35 |

A complete set of bands would give about the cell's 276 electrons, so 81 are missing, all in transitions above 26.51 eV. One electron's strength at the energy ΔE adds (4π e² ħ²/mV)/ΔE² = 1.73 eV²/ΔE² to the static permittivity. So the permittivity here is too low, by at most 81 × 1.73/26.51² = 0.20, and by less as far as those transitions lie higher.

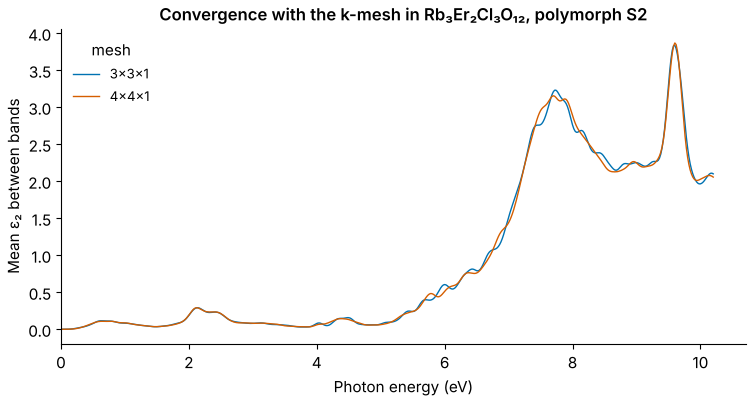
The mean ε₂ of transitions between bands on each k-mesh, as calculated, with no shift and no further smoothing.

#### The gap

The band edges were sought on the finer mesh and in a further run at the held density, at Γ and at the band edges' own points. These are VASP's levels in eV round the gap, where the edges and the least direct gap lie.

```
 spin component 2
 k-point     1 :       0.5000    0.0000    0.0000
  band No.  band energies     occupation
    129       0.7790      1.00000
    130       0.9477      1.00000
    131       1.1526      0.00000
    132       1.1880      0.00000
 spin component 2
 k-point     2 :       0.0000    0.0000    0.0000
  band No.  band energies     occupation
    129       0.7326      1.00000
    130       0.7801      1.00000
    131       1.0811      0.00000
    132       1.1671      0.00000
```

So r²SCAN+rVV10 has the valence top at (0.5, 0, 0), spin 2 and the conduction bottom at Γ, spin 2, and its gap is 1.0811 − 0.9477 = 0.133 eV. The least direct gap is 0.205 eV, at (0.5, 0, 0), spin 2.

A semilocal functional tends to make gaps too narrow, so the levels were calculated again in the hybrid HSE06. A gap needs fewer k-points than a spectrum does. It was run at 500 eV on a 2×2×1 mesh, with the band edges' own points added at no weight where the mesh lacks them. r²SCAN was run first with the same settings and no rVV10, to give the starting orbitals and a gap to compare with.

```
 spin component 1
 k-point     1 :       0.0000    0.0000    0.0000
  band No.  band energies     occupation
    145       0.7487      1.00000
    146       0.7960      1.00000
    147       4.8509      0.00000
    148       5.1247      0.00000
 k-point     2 :       0.5000    0.0000    0.0000
  band No.  band energies     occupation
    145       0.7936      1.00000
    146       0.9630      0.99882
    147       5.0640      0.00000
    148       5.0918      0.00000
 k-point     3 :       0.0000    0.5000    0.0000
  band No.  band energies     occupation
    145       0.6293      1.00000
    146       0.7851      1.00000
    147       5.0696      0.00000
    148       5.0910      0.00000
 k-point     4 :       0.5000    0.5000    0.0000
  band No.  band energies     occupation
    145       0.6416      1.00000
    146       0.6729      1.00000
    147       5.1606      0.00000
    148       5.2706      0.00000
 spin component 2
 k-point     1 :       0.0000    0.0000    0.0000
  band No.  band energies     occupation
    129       0.7529      1.00000
    130       0.7969      1.00000
    131       1.0869      0.00256
    132       1.1725      0.00000
 k-point     2 :       0.5000    0.0000    0.0000
  band No.  band energies     occupation
    129       0.7980      1.00000
    130       0.9641      0.99862
    131       1.1564      0.00000
    132       1.1927      0.00000
 k-point     3 :       0.0000    0.5000    0.0000
  band No.  band energies     occupation
    129       0.6303      1.00000
    130       0.7864      1.00000
    131       1.2382      0.00000
    132       1.2669      0.00000
 k-point     4 :       0.5000    0.5000    0.0000
  band No.  band energies     occupation
    129       0.6445      1.00000
    130       0.6743      1.00000
    131       1.2737      0.00000
    132       1.2953      0.00000
```

Its gap is 1.0869 − 0.9641 = 0.123 eV, and its least direct gap among these few points 0.192 eV. The hybrid then took these settings and cycles.

```
ENCUT = 500
NBANDS = 156
ISPIN = 2
GGA = PE
LHFCALC = True
HFSCREEN = 0.20787
PRECFOCK = Fast
```

```
       N       E                     dE             d eps       ncg     rms          rms(c)
DAV:   1    -0.282027504212E+03   -0.28203E+03   -0.38862E+00  3300   0.946E+00    0.679E+00
DAV:   2    -0.282087572194E+03   -0.60068E-01   -0.48273E-01  4640   0.443E+00    0.918E+00
DAV:   3    -0.282090242849E+03   -0.26707E-02   -0.69565E-02  4576   0.134E+00    0.731E+00
DAV:   4    -0.282088179546E+03    0.20633E-02   -0.17971E-02  2880   0.601E-01    0.586E+00
DAV:   5    -0.282087007224E+03    0.11723E-02   -0.10966E-02  2520   0.497E-01    0.466E+00
DAV:   6    -0.282086342105E+03    0.66512E-03   -0.45290E-03  2100   0.396E-01    0.359E+00
DAV:   7    -0.282085947030E+03    0.39508E-03   -0.26724E-03  1848   0.387E-01
   1 F= -.28208595E+03 E0= -.28208595E+03  d E =-.479986E-15  mag=    16.0000
```

These are its levels at every point that was run.

```
 spin component 1
 k-point     1 :       0.0000    0.0000    0.0000
  band No.  band energies     occupation
    145      -0.0279      1.00000
    146       0.0217      1.00000
    147       5.4344      0.00000
    148       5.7671      0.00000
 k-point     2 :       0.5000    0.0000    0.0000
  band No.  band energies     occupation
    145       0.0579      1.00000
    146       0.1519      1.00000
    147       5.7424      0.00000
    148       5.7455      0.00000
 k-point     3 :       0.0000    0.5000    0.0000
  band No.  band energies     occupation
    145      -0.1012      1.00000
    146       0.0316      1.00000
    147       5.7195      0.00000
    148       5.7656      0.00000
 k-point     4 :       0.5000    0.5000    0.0000
  band No.  band energies     occupation
    145      -0.0953      1.00000
    146      -0.0758      1.00000
    147       5.8847      0.00000
    148       6.0067      0.00000
 spin component 2
 k-point     1 :       0.0000    0.0000    0.0000
  band No.  band energies     occupation
    129      -0.0275      1.00000
    130       0.0233      1.00000
    131       1.7912      0.00000
    132       1.8803      0.00000
 k-point     2 :       0.5000    0.0000    0.0000
  band No.  band energies     occupation
    129       0.0595      1.00000
    130       0.1525      1.00000
    131       1.8673      0.00000
    132       1.9030      0.00000
 k-point     3 :       0.0000    0.5000    0.0000
  band No.  band energies     occupation
    129      -0.1013      1.00000
    130       0.0320      1.00000
    131       1.9551      0.00000
    132       1.9908      0.00000
 k-point     4 :       0.5000    0.5000    0.0000
  band No.  band energies     occupation
    129      -0.0943      1.00000
    130      -0.0752      1.00000
    131       1.9956      0.00000
    132       2.0202      0.00000
```

The valence top lies at (0.5, 0, 0) in spin 2 and the conduction bottom at Γ in spin 2, so the gap is 1.7912 − 0.1525 = 1.639 eV. Among these points the least direct gap is 1.715 eV, at (0.5, 0, 0). At the same settings the hybrid thus changes the gap by +1.516 eV. Those settings, with no rVV10, a lower cutoff and fewer points, take the gap from r²SCAN+rVV10's 0.133 to 0.123 eV, which no error bar here covers. Against the gap of the spectrum's own bands, HSE06's lies 1.6387 − 0.1334 = 1.5053 eV higher. Moving all their empty levels up by that puts their least direct gap at 0.205 + 1.505 = 1.71 eV.

These are the gaps within each spin, from the levels of those two runs.

| Spin | r²SCAN (eV) | HSE06 (eV) | Change |
| --- | --- | --- | --- |
| 1 | 3.888 | 5.283 | +1.395 |
| 2 | 0.123 | 1.639 | +1.516 |

Heavy atoms' orbitals make up part of the band edges, but the run with spin–orbit coupling gave no result, because the electrons didn't settle.

#### Which transitions are allowed

A transition's oscillator strength along an axis is f = ΔE |r|² / (ħ²/2m), with r the dipole between its two states, read from VASP's file WAVEDER. It is added up over degenerate levels, for one spin. ħ²/2m is 3.810 eV Å². Here and below, physical constants are CODATA's. V1 is the highest filled band and C1 the lowest empty one. Here a transition counts as allowed if f reaches 0.05 along some axis, as forbidden if it stays under 0.001, and as weak in between. These are the lowest at the points of the further run, among those from at most the 11 highest filled bands to at most the 7 lowest empty ones, with r²SCAN+rVV10's own energies.

At (0.5, 0, 0):

| ΔE (eV) | Spin | From | To | r² along x, y, z (Å²) | f along x | f along y | f along z | Kind |
| --- | --- | --- | --- | --- | --- | --- | --- | --- |
| 0.205 | 2 | V1 (O p 89%) | C1 (O p 97%) | 0.0006, 0.0036, 0.0000 | 0.0000 | 0.0002 | 0.0000 | forbidden |
| 0.240 | 2 | V1 (O p 89%) | C2 (O p 97%) | 0.0000, 0.0010, 0.0164 | 0.0000 | 0.0001 | 0.0010 | weak |
| 0.334 | 2 | V1 (O p 89%) | C3 (O p 97%) | 0.0021, 0.0034, 0.0025 | 0.0002 | 0.0003 | 0.0002 | forbidden |
| 0.374 | 2 | V2 (O p 88%) | C1 (O p 97%) | 0.0021, 0.0008, 0.0154 | 0.0002 | 0.0001 | 0.0015 | weak |
| 0.387 | 2 | V1 (O p 89%) | C4 (O p 97%) | 0.0002, 0.0001, 0.0048 | 0.0000 | 0.0000 | 0.0005 | forbidden |
| 0.409 | 2 | V2 (O p 88%) | C2 (O p 97%) | 0.0005, 0.0082, 0.0103 | 0.0001 | 0.0009 | 0.0011 | weak |
| 0.456 | 2 | V1 (O p 89%) | C5 (O p 97%) | 0.0004, 0.0003, 0.0078 | 0.0001 | 0.0000 | 0.0009 | forbidden |
| 0.503 | 2 | V2 (O p 88%) | C3 (O p 97%) | 0.0010, 0.0012, 0.0302 | 0.0001 | 0.0001 | 0.0040 | weak |
| 0.508 | 2 | V1 (O p 89%) | C6 (O p 97%) | 0.0005, 0.0000, 0.0000 | 0.0001 | 0.0000 | 0.0000 | forbidden |
| 0.555 | 2 | V2 (O p 88%) | C4 (O p 97%) | 0.0003, 0.0016, 0.0012 | 0.0000 | 0.0002 | 0.0002 | forbidden |
| 0.570 | 2 | V1 (O p 89%) | C7 (O p 97%) | 0.0018, 0.0000, 0.0013 | 0.0003 | 0.0000 | 0.0002 | forbidden |
| 0.592 | 2 | V3 (O p 85%) | C1 (O p 97%) | 0.0000, 0.0000, 0.0082 | 0.0000 | 0.0000 | 0.0013 | weak |

At Γ:

| ΔE (eV) | Spin | From | To | r² along x, y, z (Å²) | f along x | f along y | f along z | Kind |
| --- | --- | --- | --- | --- | --- | --- | --- | --- |
| 0.301 | 2 | V1 (O p 87%) | C1 (O p 97%) | 0.0002, 0.0004, 0.0139 | 0.0000 | 0.0000 | 0.0011 | weak |
| 0.348 | 2 | V2 (O p 90%) | C1 (O p 97%) | 0.0005, 0.0053, 0.0192 | 0.0001 | 0.0005 | 0.0018 | weak |
| 0.387 | 2 | V1 (O p 87%) | C2 (O p 97%) | 0.0003, 0.0001, 0.0238 | 0.0000 | 0.0000 | 0.0024 | weak |
| 0.434 | 2 | V2 (O p 90%) | C2 (O p 97%) | 0.0009, 0.0025, 0.0049 | 0.0001 | 0.0003 | 0.0006 | forbidden |
| 0.496 | 2 | V1 (O p 87%) | C3 (O p 97%) | 0.0010, 0.0000, 0.0001 | 0.0001 | 0.0000 | 0.0000 | forbidden |
| 0.543 | 2 | V2 (O p 90%) | C3 (O p 97%) | 0.0001, 0.0001, 0.0109 | 0.0000 | 0.0000 | 0.0016 | weak |
| 0.554 | 2 | V1 (O p 87%) | C4 (O p 97%) | 0.0000, 0.0004, 0.0195 | 0.0000 | 0.0001 | 0.0028 | weak |
| 0.600 | 2 | V1 (O p 87%) | C5 (O p 97%) | 0.0001, 0.0000, 0.0002 | 0.0000 | 0.0000 | 0.0000 | forbidden |
| 0.602 | 2 | V2 (O p 90%) | C4 (O p 97%) | 0.0001, 0.0011, 0.0235 | 0.0000 | 0.0002 | 0.0037 | weak |
| 0.602 | 2 | V3 (O p 86%) | C1 (O p 97%) | 0.0008, 0.0002, 0.0044 | 0.0001 | 0.0000 | 0.0007 | forbidden |
| 0.648 | 2 | V2 (O p 90%) | C5 (O p 97%) | 0.0000, 0.0006, 0.0059 | 0.0000 | 0.0001 | 0.0010 | weak |
| 0.660 | 2 | V4 (O p 88%) | C1 (O p 97%) | 0.0022, 0.0000, 0.0049 | 0.0004 | 0.0000 | 0.0008 | forbidden |

The lowest transition, at (0.5, 0, 0), goes from O p 89% to O p 97%. It is forbidden. None of the transitions listed is allowed.

#### The spectrum

These are rows of VASP's imaginary part, every 0.1 eV and then every 0.5, on the 4×4×1 mesh, from just under the gap, before any shift.

```
  frequency dependent IMAGINARY DIELECTRIC FUNCTION (independent particle, no local field effects) density-density
     E(ev)      X         Y         Z
    0.000000    0.000000   -0.000000   -0.000000
    0.100000    0.198942    0.140699    0.021319
    0.200000    0.097009    0.082732    0.046367
    0.300000    0.095637    0.109386    0.089230
    0.400000    0.113788    0.165392    0.170159
    0.500000    0.060093    0.070694    0.281995
    0.600000    0.042206    0.042080    0.322410
    0.700000    0.049723    0.039529    0.296546
    0.800000    0.047284    0.057949    0.275689
    0.900000    0.037075    0.123307    0.212573
    1.000000    0.039903    0.097479    0.189585
    1.100000    0.040619    0.033939    0.153594
    1.200000    0.037228    0.019355    0.124209
    1.300000    0.028164    0.019584    0.107199
    1.400000    0.025666    0.016389    0.085780
    1.500000    0.023171    0.014312    0.081236
    1.600000    0.021808    0.015154    0.095078
    1.700000    0.031364    0.020164    0.105879
    1.800000    0.050230    0.036416    0.134629
    1.900000    0.068231    0.050111    0.216937
    2.000000    0.099149    0.066673    0.449040
    2.100000    0.117257    0.069381    0.705561
    2.200000    0.129075    0.063580    0.613375
    2.300000    0.137312    0.068674    0.501748
    2.400000    0.143206    0.084966    0.478233
    2.500000    0.137415    0.085680    0.416046
    2.600000    0.095422    0.063298    0.284104
    2.700000    0.055733    0.038085    0.203550
    2.800000    0.040635    0.025627    0.192419
    2.900000    0.044851    0.025302    0.186170
    3.000000    0.044920    0.025319    0.172617
    3.100000    0.048671    0.025037    0.173682
    3.200000    0.044399    0.025694    0.171366
    3.300000    0.037904    0.027099    0.151856
    3.400000    0.033058    0.024550    0.136540
    3.500000    0.020129    0.015997    0.106834
    3.600000    0.017164    0.012740    0.097020
    3.700000    0.021643    0.011962    0.102800
    3.800000    0.024360    0.013318    0.092328
    3.900000    0.018768    0.040478    0.047081
    4.000000    0.011257    0.147261    0.017264
    4.100000    0.030857    0.153177    0.013436
    4.200000    0.065019    0.188074    0.022264
    4.300000    0.145272    0.212633    0.039158
    4.400000    0.221403    0.166619    0.041476
    4.500000    0.253155    0.109231    0.031134
    4.600000    0.215785    0.067238    0.024945
    4.700000    0.162441    0.043911    0.021178
    4.800000    0.103257    0.035138    0.032760
    4.900000    0.073391    0.048909    0.046548
    5.000000    0.052521    0.080369    0.054342
    5.100000    0.074199    0.085367    0.077884
    5.200000    0.194675    0.068464    0.074455
    5.300000    0.346638    0.069670    0.098629
    5.400000    0.375212    0.101407    0.164996
    5.500000    0.406088    0.120390    0.198485
    5.600000    0.518706    0.132428    0.239699
    5.700000    0.698140    0.224828    0.326504
    5.800000    0.765323    0.346061    0.328360
    5.900000    0.611996    0.401208    0.308612
    6.000000    0.608049    0.589863    0.348181
    6.100000    0.599408    0.755675    0.377769
    6.200000    0.588715    0.744694    0.510656
    6.300000    0.714197    0.804016    0.659385
    6.400000    0.728832    0.776808    0.773698
    6.500000    0.686771    0.739859    0.854483
    6.600000    0.840495    0.815359    0.886706
    6.700000    1.056163    0.923898    0.946636
    6.800000    1.347921    1.078490    1.078666
    6.900000    1.475108    1.174267    1.332639
    7.000000    1.385618    1.143297    1.777623
    7.100000    1.478638    1.336536    2.212614
    7.200000    1.725375    1.607605    2.768598
    7.300000    1.905734    1.786061    3.478606
    7.400000    2.087058    1.989445    4.021710
    7.500000    2.218113    2.255119    4.386803
    7.600000    2.249406    2.296667    4.571904
    7.700000    2.132815    2.178903    5.104681
    7.800000    1.978733    1.907917    5.334518
    7.900000    1.870247    1.826706    5.589154
    8.000000    1.880591    1.887712    4.933462
    8.100000    2.009005    2.026745    4.021718
    8.200000    2.112520    1.994588    3.563901
    8.300000    2.257003    2.018942    3.080412
    8.400000    2.284509    2.073954    2.647360
    8.500000    2.138517    1.989441    2.487802
    8.600000    2.075314    1.896874    2.427067
    8.700000    2.070458    1.930365    2.396838
    8.800000    2.063276    1.914564    2.503623
    8.900000    2.117293    1.946448    2.653205
    9.000000    2.119318    2.008712    2.613778
    9.100000    2.102367    1.978438    2.464138
    9.200000    2.155944    2.126526    2.339596
    9.300000    2.140708    2.203006    2.454126
    9.400000    2.130956    2.146117    3.090875
    9.500000    2.562216    1.997144    5.120379
    9.600000    3.057298    1.945288    6.646969
    9.700000    2.617281    1.951429    5.025409
    9.800000    2.068209    1.986217    2.937020
    9.900000    1.966121    1.934988    2.202984
   10.000000    2.042049    1.968051    2.059418
   10.100000    2.121739    2.081345    2.004473
   10.200000    2.001326    2.156924    2.011335
   10.500000    1.985516    2.062294    1.937730
   11.000000    2.202679    2.304231    2.129509
   11.500000    2.401456    2.383524    1.639331
   12.000000    2.159783    2.094955    1.438740
   12.500000    1.604720    1.538164    1.029187
   13.000000    1.404648    1.303048    0.753223
   13.500000    1.056606    1.051981    0.790068
   14.000000    0.980226    0.876156    0.816216
   14.500000    0.913889    0.879511    0.888667
   15.000000    1.172436    1.216667    1.286000
   15.500000    2.185008    2.324428    2.054353
   16.000000    1.850428    1.729526    2.276919
   16.500000    1.689417    1.600264    2.255712
   17.000000    1.468799    1.436706    1.740657
   17.500000    1.430918    1.457005    1.543901
   18.000000    1.407477    1.432834    1.561334
   18.500000    1.530283    1.539291    1.774382
   19.000000    1.554731    1.638272    1.903162
   19.500000    1.446255    1.454147    1.709581
   20.000000    1.226431    1.276488    1.713332
   20.500000    1.085313    1.227702    1.413574
   21.000000    0.978756    0.996947    1.054214
   21.500000    0.895756    0.950284    0.794045
   22.000000    0.761342    0.867285    0.705461
   22.500000    0.715630    0.760529    0.655405
   23.000000    0.612596    0.640192    0.633729
```

Every transition under 30 eV was moved up by the 1.505 eV that brings the gap to HSE06's, with its dipole kept, and ε₁ was found again. That takes the mean static permittivity from 2.77 to 2.49, with principal values from 2.34 to 2.74.

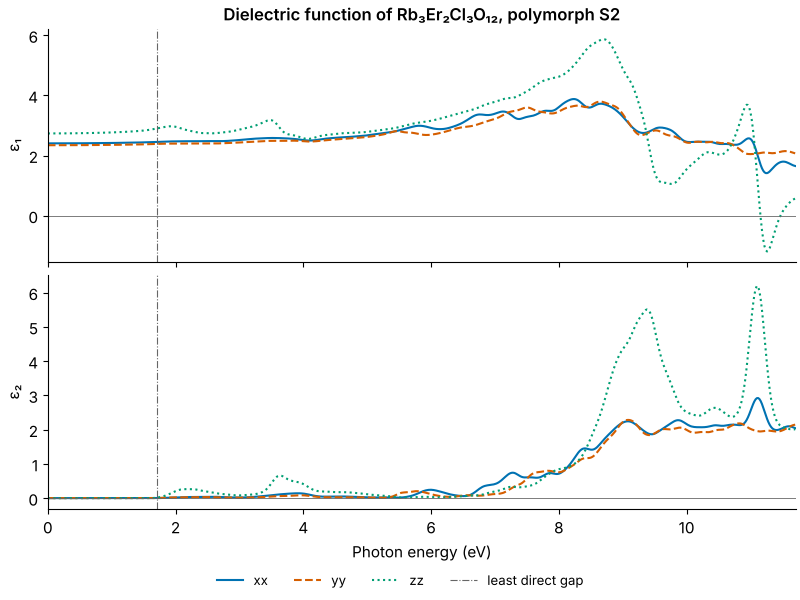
The real (top) and imaginary (bottom) diagonal parts of the dielectric tensor from independent transitions in r²SCAN+rVV10, moved up by 1.51 eV to HSE06's gap, smoothed by 0.05 eV.

The table gives the tensor that results, in the axes above, each value as a mean over 0.02 eV. The complex index is n + ik = √ε, the absorption coefficient is α = 4πk/λ, and the reflectance face on is |(√ε − 1)/(√ε + 1)|². In the table n, k and α are those of the mean of the tensor's diagonal, and R is the mean over its three principal polarisations.

| Energy (eV) | ε₁ xx | ε₁ yy | ε₁ zz | ε₁ xy | ε₁ xz | ε₁ yz | ε₂ xx | ε₂ yy | ε₂ zz | ε₂ xy | ε₂ xz | ε₂ yz | n | k | α (1/µm) | R (%) |
| --- | --- | --- | --- | --- | --- | --- | --- | --- | --- | --- | --- | --- | --- | --- | --- | --- |
| 0.0 | 2.40 | 2.34 | 2.73 | 0.00 | -0.02 | -0.01 | 0.00 | 0.00 | 0.00 | 0.00 | 0.00 | 0.00 | 1.579 | 0.000 | 0.00 | 5.0 |
| 0.5 | 2.41 | 2.34 | 2.74 | 0.00 | -0.02 | -0.01 | 0.00 | 0.00 | 0.00 | 0.00 | 0.00 | 0.00 | 1.580 | 0.000 | 0.00 | 5.1 |
| 0.8 | 2.41 | 2.35 | 2.75 | 0.00 | -0.02 | 0.00 | 0.00 | 0.00 | 0.00 | 0.00 | 0.00 | 0.00 | 1.583 | 0.000 | 0.00 | 5.1 |
| 0.9 | 2.41 | 2.35 | 2.76 | 0.00 | -0.02 | 0.00 | 0.00 | 0.00 | 0.00 | 0.00 | 0.00 | 0.00 | 1.584 | 0.000 | 0.00 | 5.1 |
| 1.0 | 2.42 | 2.35 | 2.77 | 0.00 | -0.02 | 0.00 | 0.00 | 0.00 | 0.00 | 0.00 | 0.00 | 0.00 | 1.585 | 0.000 | 0.00 | 5.1 |
| 1.1 | 2.42 | 2.36 | 2.78 | 0.00 | -0.02 | 0.00 | 0.00 | 0.00 | 0.00 | 0.00 | 0.00 | 0.00 | 1.587 | 0.000 | 0.00 | 5.1 |
| 1.2 | 2.42 | 2.36 | 2.79 | 0.00 | -0.02 | 0.00 | 0.00 | 0.00 | 0.00 | 0.00 | 0.00 | 0.00 | 1.588 | 0.000 | 0.00 | 5.2 |
| 1.3 | 2.43 | 2.36 | 2.80 | 0.00 | -0.02 | 0.00 | 0.00 | 0.00 | 0.00 | 0.00 | 0.00 | 0.00 | 1.590 | 0.000 | 0.00 | 5.2 |
| 1.4 | 2.43 | 2.37 | 2.81 | 0.00 | -0.02 | 0.00 | 0.00 | 0.00 | 0.00 | 0.00 | 0.00 | 0.00 | 1.593 | 0.000 | 0.00 | 5.2 |
| 1.5 | 2.44 | 2.37 | 2.83 | 0.00 | -0.02 | 0.00 | 0.00 | 0.00 | 0.00 | 0.00 | 0.00 | 0.00 | 1.596 | 0.000 | 0.00 | 5.3 |
| 1.6 | 2.44 | 2.38 | 2.86 | 0.00 | -0.02 | 0.00 | 0.00 | 0.00 | 0.00 | 0.00 | 0.00 | 0.00 | 1.600 | 0.000 | 0.00 | 5.3 |
| 1.7 | 2.45 | 2.38 | 2.90 | 0.00 | -0.02 | 0.01 | 0.00 | 0.00 | 0.00 | 0.00 | 0.00 | 0.00 | 1.605 | 0.000 | 0.00 | 5.4 |
| 1.8 | 2.46 | 2.39 | 2.94 | 0.00 | -0.02 | 0.02 | 0.00 | 0.01 | 0.05 | 0.00 | 0.00 | 0.01 | 1.612 | 0.006 | 0.11 | 5.5 |
| 1.9 | 2.47 | 2.40 | 2.98 | 0.00 | -0.02 | 0.02 | 0.01 | 0.02 | 0.11 | 0.00 | 0.01 | 0.02 | 1.617 | 0.015 | 0.28 | 5.6 |
| 2.0 | 2.47 | 2.39 | 2.96 | -0.01 | -0.02 | 0.01 | 0.02 | 0.02 | 0.21 | 0.00 | 0.01 | 0.03 | 1.616 | 0.025 | 0.51 | 5.6 |
| 2.1 | 2.48 | 2.40 | 2.89 | 0.00 | -0.03 | 0.00 | 0.03 | 0.03 | 0.27 | 0.00 | 0.00 | 0.04 | 1.609 | 0.033 | 0.70 | 5.5 |
| 2.2 | 2.47 | 2.39 | 2.83 | 0.00 | -0.02 | -0.01 | 0.03 | 0.03 | 0.26 | 0.00 | 0.00 | 0.04 | 1.603 | 0.033 | 0.74 | 5.4 |
| 2.3 | 2.47 | 2.40 | 2.78 | 0.00 | -0.02 | -0.03 | 0.03 | 0.03 | 0.26 | 0.00 | 0.00 | 0.04 | 1.598 | 0.034 | 0.79 | 5.3 |
| 2.4 | 2.48 | 2.40 | 2.74 | -0.01 | -0.02 | -0.03 | 0.03 | 0.03 | 0.22 | 0.00 | 0.01 | 0.02 | 1.594 | 0.029 | 0.70 | 5.3 |
| 2.5 | 2.48 | 2.40 | 2.74 | 0.00 | -0.03 | -0.03 | 0.04 | 0.03 | 0.19 | -0.01 | 0.00 | 0.02 | 1.595 | 0.027 | 0.69 | 5.3 |
| 2.6 | 2.48 | 2.40 | 2.74 | 0.00 | -0.02 | -0.04 | 0.04 | 0.03 | 0.16 | -0.01 | 0.00 | 0.01 | 1.593 | 0.023 | 0.61 | 5.2 |
| 2.7 | 2.48 | 2.40 | 2.76 | 0.00 | -0.02 | -0.04 | 0.04 | 0.02 | 0.12 | -0.01 | -0.01 | 0.00 | 1.596 | 0.019 | 0.51 | 5.3 |
| 2.8 | 2.48 | 2.41 | 2.78 | 0.00 | -0.01 | -0.03 | 0.02 | 0.02 | 0.11 | -0.01 | -0.01 | 0.00 | 1.600 | 0.015 | 0.44 | 5.3 |
| 2.9 | 2.50 | 2.42 | 2.81 | 0.00 | -0.01 | -0.03 | 0.02 | 0.01 | 0.09 | 0.00 | 0.00 | 0.00 | 1.605 | 0.012 | 0.36 | 5.4 |
| 3.0 | 2.51 | 2.43 | 2.86 | 0.00 | -0.02 | -0.02 | 0.02 | 0.01 | 0.08 | 0.00 | 0.00 | 0.00 | 1.614 | 0.011 | 0.33 | 5.5 |
| 3.1 | 2.53 | 2.45 | 2.91 | 0.00 | -0.02 | -0.02 | 0.02 | 0.01 | 0.09 | 0.00 | 0.00 | 0.00 | 1.622 | 0.013 | 0.40 | 5.6 |
| 3.2 | 2.55 | 2.46 | 2.96 | 0.00 | -0.02 | -0.02 | 0.03 | 0.02 | 0.10 | 0.00 | 0.00 | 0.00 | 1.631 | 0.016 | 0.50 | 5.7 |
| 3.3 | 2.57 | 2.47 | 3.03 | 0.00 | -0.02 | -0.02 | 0.05 | 0.03 | 0.13 | 0.00 | 0.00 | 0.00 | 1.640 | 0.021 | 0.70 | 5.9 |
| 3.4 | 2.58 | 2.48 | 3.13 | 0.00 | -0.03 | -0.02 | 0.06 | 0.03 | 0.21 | -0.01 | 0.00 | 0.00 | 1.653 | 0.031 | 1.06 | 6.1 |
| 3.5 | 2.58 | 2.49 | 3.21 | 0.00 | -0.02 | -0.03 | 0.08 | 0.05 | 0.42 | -0.01 | -0.01 | 0.00 | 1.663 | 0.056 | 1.97 | 6.2 |
| 3.6 | 2.58 | 2.49 | 3.01 | 0.01 | -0.01 | -0.02 | 0.10 | 0.06 | 0.69 | -0.01 | 0.00 | -0.01 | 1.643 | 0.086 | 3.15 | 6.1 |
| 3.7 | 2.57 | 2.49 | 2.74 | 0.01 | -0.01 | 0.00 | 0.12 | 0.06 | 0.62 | -0.01 | 0.00 | 0.00 | 1.614 | 0.082 | 3.09 | 5.7 |
| 3.8 | 2.56 | 2.49 | 2.69 | 0.01 | 0.00 | -0.01 | 0.13 | 0.07 | 0.50 | 0.00 | 0.02 | 0.02 | 1.609 | 0.073 | 2.81 | 5.6 |
| 3.9 | 2.54 | 2.49 | 2.65 | 0.00 | -0.02 | -0.03 | 0.14 | 0.08 | 0.48 | 0.01 | 0.03 | 0.03 | 1.602 | 0.073 | 2.90 | 5.5 |
| 4.0 | 2.51 | 2.47 | 2.57 | -0.02 | -0.04 | -0.04 | 0.14 | 0.08 | 0.42 | -0.01 | 0.01 | 0.00 | 1.588 | 0.067 | 2.73 | 5.3 |
| 4.1 | 2.49 | 2.46 | 2.54 | 0.00 | -0.03 | -0.03 | 0.10 | 0.06 | 0.29 | -0.02 | 0.00 | -0.01 | 1.582 | 0.048 | 1.98 | 5.1 |
| 4.2 | 2.51 | 2.47 | 2.61 | 0.01 | -0.03 | -0.02 | 0.06 | 0.04 | 0.21 | -0.01 | 0.01 | 0.00 | 1.591 | 0.032 | 1.35 | 5.2 |
| 4.3 | 2.55 | 2.50 | 2.67 | 0.01 | -0.03 | -0.02 | 0.04 | 0.03 | 0.19 | 0.00 | 0.01 | 0.00 | 1.604 | 0.027 | 1.17 | 5.4 |
| 4.4 | 2.57 | 2.52 | 2.69 | 0.01 | -0.03 | -0.02 | 0.04 | 0.03 | 0.19 | 0.00 | 0.01 | 0.00 | 1.611 | 0.027 | 1.19 | 5.5 |
| 4.5 | 2.59 | 2.53 | 2.72 | 0.01 | -0.04 | -0.02 | 0.04 | 0.02 | 0.17 | 0.00 | 0.01 | 0.00 | 1.617 | 0.025 | 1.14 | 5.6 |
| 4.6 | 2.60 | 2.55 | 2.74 | 0.00 | -0.04 | -0.02 | 0.05 | 0.02 | 0.17 | 0.01 | 0.00 | 0.00 | 1.623 | 0.025 | 1.18 | 5.7 |
| 4.7 | 2.61 | 2.57 | 2.75 | 0.00 | -0.04 | -0.02 | 0.04 | 0.03 | 0.17 | 0.00 | 0.00 | -0.01 | 1.626 | 0.025 | 1.19 | 5.7 |
| 4.8 | 2.63 | 2.58 | 2.76 | -0.01 | -0.04 | -0.01 | 0.04 | 0.03 | 0.15 | 0.00 | -0.01 | 0.00 | 1.630 | 0.022 | 1.09 | 5.7 |
| 4.9 | 2.65 | 2.60 | 2.76 | 0.00 | -0.03 | -0.01 | 0.03 | 0.02 | 0.14 | -0.01 | -0.02 | 0.01 | 1.634 | 0.020 | 0.99 | 5.8 |
| 5.0 | 2.67 | 2.62 | 2.79 | 0.00 | -0.02 | -0.02 | 0.02 | 0.02 | 0.11 | 0.00 | -0.01 | 0.01 | 1.640 | 0.015 | 0.75 | 5.9 |
| 5.1 | 2.70 | 2.65 | 2.82 | 0.00 | -0.02 | -0.02 | 0.02 | 0.01 | 0.09 | 0.00 | -0.01 | 0.00 | 1.650 | 0.013 | 0.65 | 6.0 |
| 5.2 | 2.73 | 2.68 | 2.84 | 0.00 | -0.02 | -0.02 | 0.02 | 0.01 | 0.08 | 0.00 | 0.00 | 0.00 | 1.658 | 0.011 | 0.57 | 6.1 |
| 5.3 | 2.76 | 2.72 | 2.87 | 0.00 | -0.02 | -0.03 | 0.02 | 0.01 | 0.07 | 0.00 | 0.00 | 0.00 | 1.669 | 0.010 | 0.54 | 6.3 |
| 5.4 | 2.79 | 2.79 | 2.90 | -0.01 | -0.02 | -0.03 | 0.02 | 0.04 | 0.04 | 0.01 | 0.00 | 0.00 | 1.681 | 0.010 | 0.55 | 6.5 |
| 5.5 | 2.83 | 2.82 | 2.94 | -0.02 | -0.01 | -0.02 | 0.01 | 0.15 | 0.02 | -0.01 | 0.00 | -0.01 | 1.693 | 0.017 | 0.96 | 6.6 |
| 5.6 | 2.90 | 2.76 | 3.00 | -0.01 | -0.01 | -0.01 | 0.03 | 0.17 | 0.01 | -0.02 | 0.01 | -0.01 | 1.699 | 0.020 | 1.16 | 6.7 |
| 5.7 | 2.95 | 2.77 | 3.05 | 0.00 | -0.02 | 0.00 | 0.06 | 0.19 | 0.02 | -0.03 | 0.02 | -0.01 | 1.710 | 0.027 | 1.56 | 6.9 |
| 5.8 | 3.00 | 2.72 | 3.09 | 0.01 | -0.03 | 0.01 | 0.14 | 0.21 | 0.04 | -0.01 | 0.03 | 0.02 | 1.714 | 0.038 | 2.23 | 6.9 |
| 5.9 | 2.97 | 2.68 | 3.12 | 0.00 | -0.04 | -0.02 | 0.22 | 0.17 | 0.04 | -0.02 | 0.02 | 0.03 | 1.710 | 0.042 | 2.50 | 6.9 |
| 6.0 | 2.92 | 2.69 | 3.16 | 0.02 | -0.03 | -0.04 | 0.25 | 0.11 | 0.03 | -0.02 | 0.02 | 0.01 | 1.709 | 0.039 | 2.36 | 6.9 |
| 6.1 | 2.88 | 2.73 | 3.20 | 0.03 | -0.04 | -0.03 | 0.21 | 0.07 | 0.02 | -0.01 | 0.03 | -0.01 | 1.714 | 0.030 | 1.85 | 6.9 |
| 6.2 | 2.88 | 2.78 | 3.26 | 0.03 | -0.06 | -0.01 | 0.16 | 0.05 | 0.02 | 0.01 | 0.03 | 0.00 | 1.724 | 0.022 | 1.38 | 7.1 |
| 6.3 | 2.93 | 2.84 | 3.33 | 0.02 | -0.07 | -0.02 | 0.11 | 0.03 | 0.03 | 0.03 | 0.03 | 0.01 | 1.741 | 0.016 | 1.04 | 7.3 |
| 6.4 | 3.00 | 2.90 | 3.38 | -0.01 | -0.09 | -0.03 | 0.08 | 0.05 | 0.05 | 0.03 | 0.01 | 0.02 | 1.758 | 0.016 | 1.05 | 7.6 |
| 6.5 | 3.09 | 2.95 | 3.44 | -0.02 | -0.09 | -0.03 | 0.05 | 0.08 | 0.05 | 0.01 | -0.01 | 0.00 | 1.777 | 0.017 | 1.14 | 7.8 |
| 6.6 | 3.23 | 2.96 | 3.50 | -0.02 | -0.09 | -0.03 | 0.07 | 0.09 | 0.08 | 0.00 | -0.02 | 0.00 | 1.797 | 0.022 | 1.45 | 8.1 |
| 6.7 | 3.36 | 3.01 | 3.55 | -0.02 | -0.10 | -0.03 | 0.19 | 0.07 | 0.08 | 0.00 | -0.03 | 0.00 | 1.819 | 0.030 | 2.06 | 8.4 |
| 6.8 | 3.37 | 3.08 | 3.66 | -0.03 | -0.10 | -0.02 | 0.34 | 0.07 | 0.10 | 0.00 | -0.08 | 0.00 | 1.836 | 0.046 | 3.17 | 8.7 |
| 6.9 | 3.34 | 3.16 | 3.73 | -0.04 | -0.04 | -0.01 | 0.38 | 0.10 | 0.16 | -0.02 | -0.10 | 0.01 | 1.847 | 0.058 | 4.03 | 8.9 |
| 7.0 | 3.38 | 3.21 | 3.78 | 0.00 | -0.02 | -0.01 | 0.40 | 0.12 | 0.19 | -0.03 | -0.07 | 0.03 | 1.861 | 0.064 | 4.56 | 9.1 |
| 7.1 | 3.47 | 3.31 | 3.86 | -0.01 | -0.03 | -0.04 | 0.50 | 0.13 | 0.24 | -0.01 | -0.06 | 0.04 | 1.885 | 0.077 | 5.54 | 9.5 |
| 7.2 | 3.44 | 3.44 | 3.91 | -0.03 | -0.01 | -0.04 | 0.70 | 0.22 | 0.32 | -0.05 | -0.09 | 0.01 | 1.900 | 0.108 | 7.89 | 9.8 |
| 7.3 | 3.26 | 3.48 | 3.92 | 0.04 | 0.03 | -0.01 | 0.77 | 0.34 | 0.33 | -0.07 | -0.06 | 0.03 | 1.888 | 0.128 | 9.44 | 9.7 |
| 7.4 | 3.20 | 3.53 | 4.02 | 0.06 | 0.01 | -0.02 | 0.61 | 0.40 | 0.31 | 0.01 | -0.05 | 0.07 | 1.896 | 0.116 | 8.69 | 9.7 |
| 7.5 | 3.30 | 3.62 | 4.13 | -0.01 | 0.03 | -0.06 | 0.61 | 0.56 | 0.35 | 0.02 | -0.06 | 0.10 | 1.924 | 0.132 | 10.00 | 10.2 |
| 7.6 | 3.32 | 3.53 | 4.27 | -0.01 | 0.05 | -0.11 | 0.60 | 0.75 | 0.38 | -0.02 | -0.02 | 0.09 | 1.931 | 0.150 | 11.52 | 10.3 |
| 7.7 | 3.42 | 3.45 | 4.44 | 0.02 | 0.04 | -0.15 | 0.59 | 0.75 | 0.50 | -0.04 | 0.01 | 0.06 | 1.948 | 0.157 | 12.28 | 10.6 |
| 7.8 | 3.51 | 3.43 | 4.52 | 0.05 | 0.01 | -0.15 | 0.71 | 0.81 | 0.65 | 0.02 | 0.05 | 0.05 | 1.963 | 0.185 | 14.59 | 10.9 |
| 7.9 | 3.46 | 3.38 | 4.58 | -0.03 | -0.07 | -0.23 | 0.73 | 0.79 | 0.77 | 0.08 | 0.01 | 0.02 | 1.961 | 0.194 | 15.57 | 10.9 |
| 8.0 | 3.61 | 3.46 | 4.61 | -0.10 | -0.04 | -0.21 | 0.69 | 0.74 | 0.85 | 0.01 | -0.06 | -0.08 | 1.982 | 0.191 | 15.52 | 11.1 |
| 8.1 | 3.78 | 3.58 | 4.72 | -0.09 | 0.02 | -0.16 | 0.83 | 0.81 | 0.88 | -0.03 | -0.09 | -0.12 | 2.018 | 0.208 | 17.11 | 11.7 |
| 8.2 | 3.88 | 3.63 | 4.91 | -0.13 | 0.09 | -0.11 | 1.04 | 0.93 | 0.94 | -0.10 | -0.05 | -0.12 | 2.049 | 0.237 | 19.68 | 12.3 |
| 8.3 | 3.87 | 3.68 | 5.15 | -0.05 | 0.10 | -0.12 | 1.34 | 1.06 | 1.07 | -0.21 | 0.02 | -0.10 | 2.076 | 0.279 | 23.45 | 12.9 |
| 8.4 | 3.64 | 3.60 | 5.46 | 0.07 | 0.08 | -0.10 | 1.48 | 1.19 | 1.32 | -0.19 | 0.06 | -0.13 | 2.081 | 0.320 | 27.20 | 13.2 |
| 8.5 | 3.58 | 3.65 | 5.68 | 0.12 | 0.06 | -0.08 | 1.39 | 1.15 | 1.75 | -0.14 | 0.09 | -0.10 | 2.102 | 0.341 | 29.36 | 13.5 |
| 8.6 | 3.72 | 3.80 | 5.78 | 0.15 | 0.03 | -0.12 | 1.47 | 1.33 | 2.18 | -0.10 | 0.12 | -0.12 | 2.141 | 0.388 | 33.78 | 14.3 |
| 8.7 | 3.72 | 3.79 | 5.90 | 0.13 | 0.00 | -0.10 | 1.71 | 1.59 | 2.73 | -0.04 | 0.13 | -0.19 | 2.165 | 0.464 | 40.94 | 15.1 |
| 8.8 | 3.64 | 3.69 | 5.77 | 0.11 | -0.04 | -0.01 | 1.89 | 1.78 | 3.43 | -0.05 | 0.13 | -0.20 | 2.160 | 0.548 | 48.87 | 15.7 |
| 8.9 | 3.51 | 3.64 | 5.36 | 0.15 | -0.06 | 0.03 | 2.08 | 1.98 | 4.01 | -0.05 | 0.11 | -0.12 | 2.137 | 0.629 | 56.77 | 16.2 |
| 9.0 | 3.30 | 3.39 | 4.87 | 0.18 | -0.07 | -0.03 | 2.21 | 2.25 | 4.37 | 0.03 | 0.09 | -0.09 | 2.086 | 0.706 | 64.37 | 16.4 |
| 9.1 | 3.05 | 3.06 | 4.54 | 0.09 | -0.03 | -0.06 | 2.26 | 2.30 | 4.57 | 0.07 | 0.09 | -0.13 | 2.028 | 0.750 | 69.16 | 16.2 |
| 9.2 | 2.83 | 2.75 | 4.11 | 0.07 | -0.05 | -0.05 | 2.16 | 2.20 | 5.09 | 0.02 | 0.19 | -0.17 | 1.968 | 0.801 | 74.69 | 16.1 |
| 9.3 | 2.74 | 2.65 | 3.43 | 0.08 | -0.19 | 0.02 | 2.00 | 1.93 | 5.33 | 0.01 | 0.18 | -0.18 | 1.897 | 0.814 | 76.70 | 15.7 |
| 9.4 | 2.77 | 2.76 | 2.46 | 0.12 | -0.21 | 0.02 | 1.87 | 1.82 | 5.63 | -0.05 | 0.07 | -0.13 | 1.838 | 0.845 | 80.52 | 16.0 |
| 9.5 | 2.90 | 2.85 | 1.31 | 0.24 | -0.18 | -0.01 | 1.86 | 1.88 | 4.97 | 0.02 | 0.03 | -0.15 | 1.745 | 0.832 | 80.08 | 16.1 |
| 9.6 | 2.94 | 2.79 | 1.09 | 0.20 | -0.12 | -0.01 | 2.00 | 2.02 | 4.06 | 0.17 | 0.01 | -0.19 | 1.703 | 0.791 | 76.94 | 15.4 |
| 9.7 | 2.90 | 2.66 | 1.09 | 0.11 | -0.10 | 0.06 | 2.11 | 2.00 | 3.61 | 0.19 | 0.09 | -0.22 | 1.675 | 0.768 | 75.51 | 14.7 |
| 9.8 | 2.80 | 2.65 | 1.03 | 0.08 | -0.17 | 0.09 | 2.25 | 2.02 | 3.11 | 0.21 | 0.12 | -0.19 | 1.648 | 0.746 | 74.12 | 14.1 |
| 9.9 | 2.57 | 2.55 | 1.27 | -0.01 | -0.18 | 0.15 | 2.29 | 2.07 | 2.66 | 0.22 | 0.11 | -0.21 | 1.627 | 0.719 | 72.19 | 13.0 |
| 10.0 | 2.44 | 2.41 | 1.55 | -0.04 | -0.22 | 0.22 | 2.15 | 1.99 | 2.50 | 0.17 | 0.14 | -0.10 | 1.614 | 0.687 | 69.59 | 12.1 |
| 10.1 | 2.46 | 2.44 | 1.74 | -0.08 | -0.29 | 0.15 | 2.07 | 1.89 | 2.44 | 0.17 | 0.14 | -0.03 | 1.626 | 0.656 | 67.18 | 11.6 |
| 10.2 | 2.46 | 2.47 | 1.92 | -0.12 | -0.37 | 0.09 | 2.07 | 1.93 | 2.39 | 0.10 | 0.12 | -0.03 | 1.644 | 0.648 | 66.94 | 11.6 |
| 10.3 | 2.46 | 2.43 | 2.12 | -0.11 | -0.45 | 0.08 | 2.07 | 1.92 | 2.49 | 0.04 | 0.05 | -0.07 | 1.660 | 0.651 | 67.93 | 11.7 |
| 10.4 | 2.46 | 2.47 | 2.10 | -0.04 | -0.47 | 0.10 | 2.12 | 1.94 | 2.65 | 0.01 | -0.04 | -0.10 | 1.670 | 0.669 | 70.49 | 12.0 |
| 10.5 | 2.37 | 2.41 | 2.02 | -0.02 | -0.46 | 0.13 | 2.12 | 2.01 | 2.62 | 0.06 | -0.08 | -0.09 | 1.652 | 0.681 | 72.49 | 12.1 |
| 10.6 | 2.39 | 2.42 | 2.06 | -0.05 | -0.50 | 0.13 | 2.11 | 1.99 | 2.48 | 0.06 | -0.08 | -0.06 | 1.653 | 0.664 | 71.28 | 11.8 |
| 10.7 | 2.36 | 2.39 | 2.34 | -0.05 | -0.60 | 0.13 | 2.15 | 2.12 | 2.34 | 0.05 | -0.10 | -0.09 | 1.672 | 0.659 | 71.50 | 11.9 |
| 10.8 | 2.34 | 2.27 | 2.85 | -0.05 | -0.77 | 0.19 | 2.14 | 2.19 | 2.44 | 0.06 | -0.15 | -0.11 | 1.709 | 0.659 | 72.16 | 12.3 |
| 10.9 | 2.48 | 2.07 | 3.61 | -0.10 | -1.18 | 0.30 | 2.13 | 2.15 | 3.05 | 0.07 | -0.39 | -0.06 | 1.785 | 0.684 | 75.56 | 13.4 |
| 11.0 | 2.64 | 2.05 | 3.76 | -0.13 | -1.33 | 0.33 | 2.52 | 2.01 | 4.97 | -0.02 | -1.39 | 0.14 | 1.878 | 0.843 | 94.00 | 15.4 |
| 11.1 | 2.12 | 2.05 | 1.49 | -0.03 | -0.21 | 0.13 | 3.03 | 1.95 | 6.59 | -0.08 | -2.31 | 0.25 | 1.759 | 1.097 | 123.39 | 18.0 |
| 11.2 | 1.38 | 2.11 | -1.15 | 0.02 | 1.17 | -0.02 | 2.67 | 1.95 | 5.22 | 0.00 | -1.67 | 0.14 | 1.441 | 1.138 | 129.16 | 20.1 |
| 11.3 | 1.45 | 2.07 | -1.18 | -0.02 | 1.23 | 0.03 | 2.08 | 1.98 | 3.01 | 0.04 | -0.61 | 0.00 | 1.277 | 0.922 | 105.62 | 19.8 |
| 11.4 | 1.70 | 2.08 | -0.36 | -0.03 | 0.89 | 0.12 | 1.96 | 1.93 | 2.22 | 0.02 | -0.21 | 0.03 | 1.319 | 0.773 | 89.28 | 16.4 |
| 11.5 | 1.82 | 2.15 | 0.15 | -0.02 | 0.66 | 0.12 | 2.04 | 1.97 | 2.07 | 0.03 | -0.09 | 0.09 | 1.382 | 0.733 | 85.41 | 14.0 |
| 11.6 | 1.75 | 2.15 | 0.42 | -0.03 | 0.51 | 0.09 | 2.12 | 2.08 | 2.01 | 0.05 | -0.04 | 0.12 | 1.407 | 0.735 | 86.41 | 13.1 |
| 11.7 | 1.63 | 2.05 | 0.60 | -0.05 | 0.43 | 0.05 | 2.01 | 2.16 | 2.01 | 0.06 | -0.06 | 0.13 | 1.402 | 0.734 | 87.07 | 12.4 |
| 12.0 | 1.81 | 1.92 | 0.86 | -0.13 | 0.34 | 0.00 | 1.98 | 2.06 | 1.94 | -0.04 | 0.02 | 0.09 | 1.422 | 0.700 | 85.19 | 11.2 |
| 12.5 | 1.74 | 1.78 | 0.58 | 0.04 | 0.16 | -0.04 | 2.19 | 2.30 | 2.13 | 0.01 | 0.12 | 0.11 | 1.408 | 0.784 | 99.35 | 13.0 |
| 13.0 | 1.28 | 1.23 | 0.52 | 0.01 | 0.14 | -0.05 | 2.41 | 2.39 | 1.64 | -0.05 | 0.03 | -0.02 | 1.300 | 0.826 | 108.89 | 13.4 |
| 13.5 | 0.82 | 0.79 | 0.48 | 0.06 | 0.13 | -0.03 | 2.16 | 2.10 | 1.45 | -0.14 | 0.06 | 0.00 | 1.167 | 0.815 | 111.52 | 13.1 |
| 14.0 | 0.77 | 0.70 | 0.54 | 0.08 | 0.07 | -0.03 | 1.61 | 1.54 | 1.04 | -0.02 | 0.04 | 0.02 | 1.053 | 0.662 | 93.91 | 9.6 |
| 14.5 | 0.71 | 0.75 | 0.91 | 0.00 | 0.05 | -0.07 | 1.41 | 1.31 | 0.76 | 0.03 | 0.03 | 0.00 | 1.046 | 0.553 | 81.30 | 6.9 |
| 15.0 | 0.85 | 0.97 | 1.27 | 0.01 | 0.04 | -0.04 | 1.06 | 1.05 | 0.79 | 0.01 | 0.05 | -0.04 | 1.106 | 0.437 | 66.48 | 4.6 |
| 15.5 | 1.12 | 1.09 | 1.36 | 0.00 | 0.02 | 0.02 | 0.98 | 0.88 | 0.82 | 0.01 | 0.03 | -0.04 | 1.157 | 0.385 | 60.47 | 3.7 |
| 16.0 | 1.42 | 1.59 | 1.79 | 0.01 | 0.04 | 0.01 | 0.91 | 0.88 | 0.88 | 0.02 | 0.03 | 0.01 | 1.309 | 0.340 | 55.17 | 3.9 |
| 16.5 | 1.96 | 1.99 | 2.05 | 0.01 | 0.01 | 0.00 | 1.17 | 1.21 | 1.28 | 0.04 | 0.04 | 0.00 | 1.473 | 0.413 | 69.14 | 6.3 |
| 17.0 | 1.61 | 1.55 | 2.07 | 0.01 | 0.00 | -0.02 | 2.17 | 2.31 | 2.05 | 0.00 | 0.06 | -0.05 | 1.506 | 0.723 | 124.64 | 11.6 |
| 17.5 | 0.76 | 0.87 | 1.30 | -0.02 | -0.03 | 0.02 | 1.86 | 1.73 | 2.27 | 0.07 | 0.12 | -0.02 | 1.257 | 0.777 | 137.83 | 11.9 |
| 18.0 | 0.71 | 0.82 | 0.79 | 0.01 | -0.02 | 0.01 | 1.69 | 1.60 | 2.26 | 0.00 | -0.04 | -0.05 | 1.179 | 0.786 | 143.31 | 12.0 |
| 18.5 | 0.76 | 0.80 | 0.59 | -0.04 | -0.06 | 0.05 | 1.47 | 1.44 | 1.75 | -0.03 | -0.01 | -0.05 | 1.100 | 0.705 | 132.15 | 10.4 |
| 19.0 | 0.61 | 0.74 | 0.64 | 0.00 | -0.01 | 0.04 | 1.43 | 1.46 | 1.55 | 0.03 | -0.03 | -0.01 | 1.069 | 0.692 | 133.29 | 10.2 |
| 19.5 | 0.78 | 0.85 | 0.83 | -0.03 | -0.01 | 0.05 | 1.40 | 1.43 | 1.56 | 0.03 | -0.02 | -0.02 | 1.117 | 0.655 | 129.46 | 9.0 |
| 20.0 | 0.69 | 0.80 | 0.78 | 0.00 | 0.02 | 0.08 | 1.53 | 1.54 | 1.78 | 0.02 | -0.02 | -0.02 | 1.127 | 0.716 | 145.21 | 10.5 |
| 20.5 | 0.55 | 0.58 | 0.43 | -0.03 | 0.04 | 0.04 | 1.55 | 1.64 | 1.90 | -0.02 | -0.02 | 0.05 | 1.072 | 0.792 | 164.66 | 12.8 |
| 21.0 | 0.26 | 0.37 | 0.33 | -0.04 | 0.00 | 0.01 | 1.45 | 1.46 | 1.71 | -0.04 | 0.00 | 0.00 | 0.973 | 0.790 | 168.24 | 13.9 |
| 21.5 | 0.28 | 0.36 | -0.01 | 0.02 | 0.03 | 0.04 | 1.22 | 1.27 | 1.71 | -0.03 | -0.01 | -0.02 | 0.902 | 0.778 | 169.57 | 14.5 |
| 22.0 | 0.19 | 0.21 | -0.26 | -0.03 | 0.00 | 0.05 | 1.09 | 1.23 | 1.42 | -0.01 | 0.02 | 0.03 | 0.805 | 0.774 | 172.69 | 16.6 |
| 22.5 | 0.16 | 0.19 | -0.24 | 0.00 | 0.01 | -0.01 | 0.98 | 1.00 | 1.05 | 0.00 | 0.00 | 0.03 | 0.723 | 0.698 | 159.26 | 16.6 |
| 23.0 | 0.14 | 0.14 | -0.10 | 0.02 | 0.00 | -0.03 | 0.90 | 0.95 | 0.80 | 0.01 | -0.01 | 0.00 | 0.688 | 0.643 | 149.88 | 16.1 |
| 23.5 | 0.18 | 0.17 | 0.03 | -0.02 | 0.01 | 0.02 | 0.76 | 0.87 | 0.71 | 0.02 | 0.01 | 0.00 | 0.676 | 0.576 | 137.29 | 14.1 |
| 24.0 | 0.24 | 0.20 | 0.12 | 0.00 | 0.00 | 0.04 | 0.71 | 0.76 | 0.65 | 0.00 | 0.00 | 0.01 | 0.678 | 0.524 | 127.37 | 12.4 |
| 24.5 | 0.24 | 0.22 | 0.12 | -0.01 | 0.00 | 0.01 | 0.62 | 0.64 | 0.64 | -0.01 | 0.00 | 0.04 | 0.653 | 0.484 | 120.09 | 12.0 |
| 25.0 | 0.29 | 0.26 | 0.17 | -0.01 | 0.01 | 0.01 | 0.58 | 0.62 | 0.56 | 0.01 | 0.01 | 0.02 | 0.662 | 0.444 | 112.56 | 10.7 |

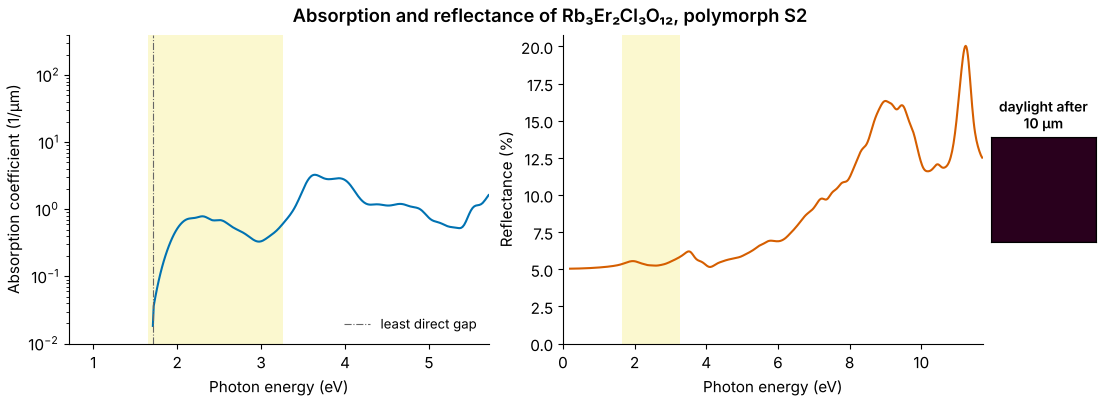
The absorption coefficient of the mean permittivity (left), and the reflectance face on as a mean over polarisations, smoothed by 0.05 eV (middle), moved up by 1.51 eV to HSE06's gap. Yellow marks the visible range. The square is the colour of daylight after 10 µm of the crystal, with no loss to reflection.

Daylight that has passed 10 µm of the crystal has the CIELAB coordinates L* 3, a* 27, b* -11, which is dark violet. With no shift it has L* 0, a* 1, b* 0, which is black. Daylight and the eye are the CIE's standards, D65 and the observer of 1931.

These are the most prominent peaks of the mean ε₂ between bands below 12 eV, after smoothing by 0.1 eV. The shares are those of the transitions within 0.25 eV of each, by the shells on which they start and end.

| Energy (eV) | ε₂ | Largest shares |
| --- | --- | --- |
| 3.68 | 0.26 | Cl p → O p 55% and O p → O p 26% |
| 9.26 | 3.10 | O p → O p 49% and O p → Er d 13% |
| 11.10 | 3.38 | O p → O p 20%, O p → Er d 17% and Cl p → Er d 9% |

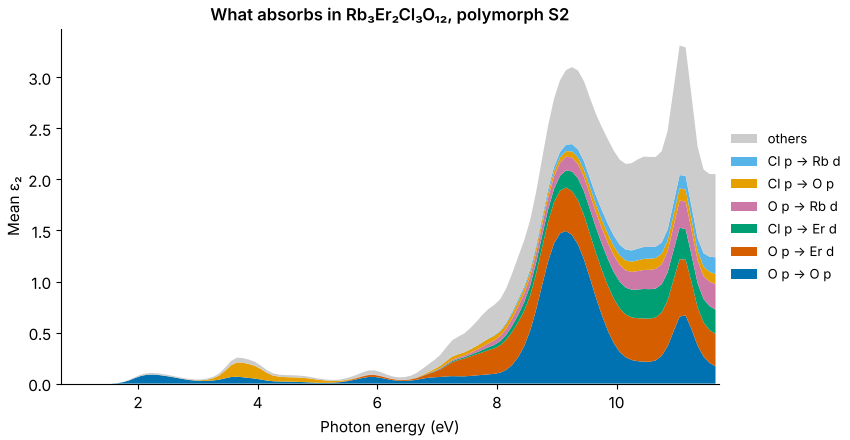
The mean ε₂, moved up by 1.51 eV to HSE06's gap, smoothed by 0.1 eV and split by the shells on which its transitions start and end. The shares are those at the coarser mesh's points, by the states' weights in the atoms' spheres.

#### Energy loss and films

A fast electron loses energy in proportion to −Im(1/ε), which peaks at a plasmon, where ε₁ passes through zero. A peak at which ε₁ stays far from zero comes from transitions between bands, and the main plasmon can lie above the range shown. Local fields, which are left out, move such peaks, and transitions above 30 eV count here only by their static part. The curve is highest near the end of its range, and isn't reliable there, since local fields can damp such a rise strongly and the calculated bands are running out.

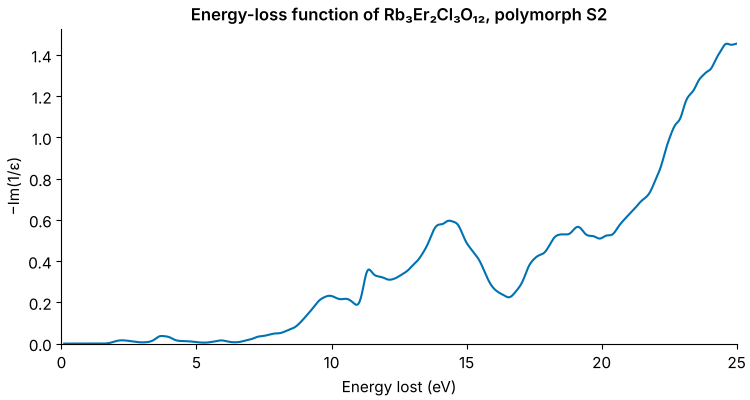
The loss function of the mean permittivity, as fast electrons would see it at small angles, moved up by 1.51 eV to HSE06's gap, smoothed by 0.1 eV.

| Peak (eV) | −Im(1/ε) | ε₁ there | ε₂ there |
| --- | --- | --- | --- |
| 14.36 | 0.60 | 0.74 | 1.21 |

A free-standing film of thickness d passes the share |(1 − r²) e^(iδ) / (1 − r² e^(2iδ))|² of the light, with r = (√ε − 1)/(√ε + 1) and δ = 2π √ε d/λ. The table gives it in %, for the mean permittivity.

| Wavelength (nm) | 50 nm | 200 nm | 1000 nm |
| --- | --- | --- | --- |
| 193 | 92.1 | 64.6 | 29.6 |
| 248 | 80.5 | 71.9 | 42.2 |
| 355 | 71.8 | 64.6 | 13.2 |
| 405 | 80.0 | 76.3 | 66.8 |
| 486 | 82.2 | 75.4 | 43.8 |
| 589 | 84.1 | 83.8 | 42.1 |
| 656 | 87.7 | 94.3 | 74.3 |
| 1064 | 95.5 | 82.7 | 99.9 |
| 1550 | 97.8 | 82.8 | 99.6 |
| 2500 | 99.1 | 89.7 | 89.1 |

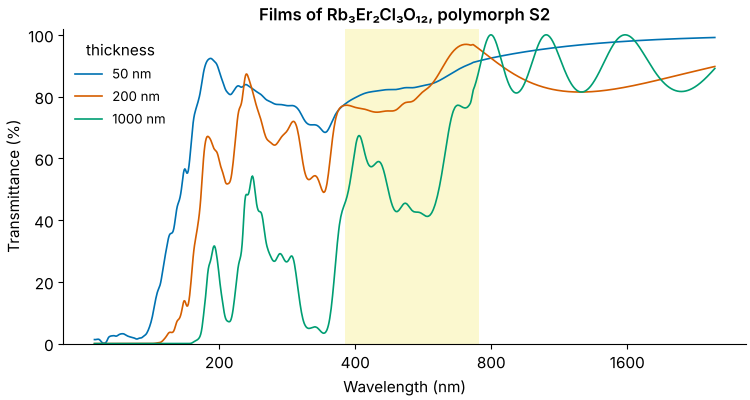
The transmittance of free-standing films of fine grains, with their interference fringes, moved up by 1.51 eV to HSE06's gap. Yellow marks the visible range.

#### Refractive index

Under the gap the principal indices are the roots of the tensor's eigenvalues, and the birefringence is the greatest less the least. The lattice's part, which lowers the index in the infrared, is left out.

| Wavelength (nm) | Least | Middle | Greatest | Mean | Birefringence |
| --- | --- | --- | --- | --- | --- |
| 1064 | 1.536 | 1.556 | 1.668 | 1.587 | 0.132 |
| 1550 | 1.533 | 1.553 | 1.660 | 1.582 | 0.127 |
| 2500 | 1.531 | 1.551 | 1.656 | 1.579 | 0.125 |
| 5000 | 1.531 | 1.550 | 1.654 | 1.578 | 0.124 |

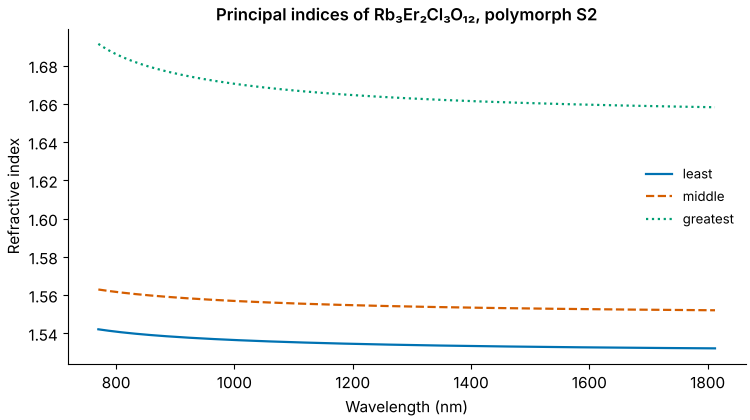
The three principal refractive indices where the crystal doesn't absorb by direct transitions, moved up by 1.51 eV to HSE06's gap. The lattice's part is left out.

Up to 1.28 eV the mean permittivity fits Sellmeier's form n² = 2.3225 + 0.1708 λ²/(λ² − 0.15639), with λ in µm, and misses by 3.0e-05 as a root mean square. From it come the group index, n − λ dn/dλ, and the dispersion of the group velocity, λ³/(2πc²) d²n/dλ². The lattice's part, which turns the dispersion negative in the infrared, is left out.

| Wavelength (nm) | Index | Group index | Dispersion (fs²/mm) |
| --- | --- | --- | --- |
| 1064 | 1.588 | 1.608 | 137 |
| 1550 | 1.583 | 1.591 | 72 |
| 2500 | 1.580 | 1.583 | 39 |

#### As a solar absorber

A film of thickness d with a mirror behind it absorbs the share 1 − exp(−2αd) of each energy in the standard spectrum AM1.5G (ASTM G173, 1000 W/m²), which gives its short-circuit current J. Its dark current is taken as the emission of a perfect absorber with its gap of 1.6387 eV, without spin–orbit coupling, at 300 K: J₀ = 2πq (kT)³ (x² + 2x + 2) exp(−x)/(h³c²) = 3.36e-22 mA/cm², with q the electron's charge and x the gap over kT. So a weak edge lowers the current, and isn't allowed to raise the open-circuit voltage, V = kT ln(J/J₀ + 1)/q. The efficiency is the greatest power on the diode's curve, J × V × the fill factor, over the sunlight's. All the sunlight above the gap would give 24.4 mA/cm² and 30.1%, which is Shockley and Queisser's limit. Defects, reflection and transport are left out.

| Thickness (nm) | J (mA/cm²) | Share of the light above the gap (%) | V (V) | Fill factor | Efficiency (%) |
| --- | --- | --- | --- | --- | --- |
| 50 | 1.14 | 5 | 1.282 | 0.903 | 1.3 |
| 100 | 2.19 | 9 | 1.299 | 0.904 | 2.6 |
| 200 | 4.07 | 17 | 1.315 | 0.905 | 4.8 |
| 500 | 8.38 | 34 | 1.333 | 0.906 | 10.1 |
| 1000 | 12.86 | 53 | 1.344 | 0.906 | 15.7 |
| 2000 | 17.08 | 70 | 1.352 | 0.907 | 20.9 |
| 5000 | 20.22 | 83 | 1.356 | 0.907 | 24.9 |

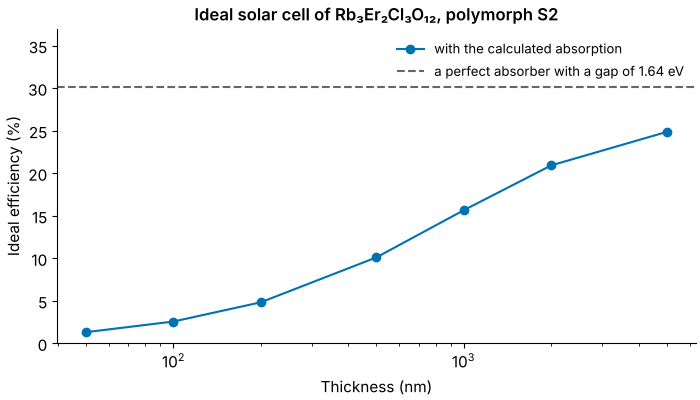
An ideal solar cell's efficiency against the film's thickness, with two passes of the light and a perfect absorber's dark current.

#### Error bars

Each value was found again from the coarser mesh's spectrum, and its error bar is the size of the change. That covers the sampling of the Brillouin zone alone, and not along a₃, where both meshes have the same count. The last column has each value with r²SCAN+rVV10's own gap, and so shows how much it hangs on the functional. Neither covers excitons, local fields or the lattice's motion.

|  | Finer mesh | Coarser mesh | ± | With no shift |
| --- | --- | --- | --- | --- |
| Mean electronic permittivity after the shift | 2.493 | 2.494 | 0.001 | 2.768 |
| Least principal permittivity | 2.342 | 2.344 | 0.002 | 2.542 |
| Greatest principal permittivity | 2.735 | 2.735 | 0.000 | 3.139 |
| Mean index at 1064 nm | 1.5866 | 1.5870 | 0.0004 | – |
| Birefringence at 1064 nm without local fields | 0.1324 | 0.1319 | 0.0004 | – |
| Energy at which absorption first reaches 1 per µm (eV) | 3.388 | 3.386 | 0.002 | 1.981 |
| Absorption 0.5 eV above the least direct gap (1/µm) | 0.75 | 0.78 | 0.04 | 0.23 |
| Absorption 1 eV above the least direct gap (1/µm) | 0.50 | 0.51 | 0.00 | 0.22 |
| Ideal solar efficiency of a 500 nm film (%) | 10.11 | 10.12 | 0.01 | – |
| Ideal solar efficiency of a 2 µm film (%) | 20.93 | 20.98 | 0.05 | – |
| Solar limit of a perfect absorber with the same gap (%) | 30.14 | 30.14 | 0.00 | – |
| Reflectance at 589 nm (%) | 5.47 | 5.50 | 0.03 | 6.61 |

#### Limits

HSE06's gap rests on a 2×2×1 mesh alone and has no error bar, because on the other mesh the electrons didn't settle.

The run with spin–orbit coupling gave no result, because the electrons didn't settle.

The least gap is 0.07 eV under the least direct one, and absorption between the two, which needs a phonon, a turned spin or both, is left out.

The shift rests on HSE06. Another hybrid can give another gap, which the error bars don't cover.

Local fields differ between the axes, so they can change the birefringence by far more than its error bar here. A self-consistent response to a field includes them, and this spectrum doesn't.

Gaussians at a few k-points give the absorption just above the edge as separate bumps, and what they spill under the least direct gap is cut from ε₂ but kept in ε₁. So the onset and any thin film's efficiency are rough.

Transitions within an open shell (d–d or f–f), which are weak but can set a crystal's colour, aren't described by independent electrons. Nor are the multiplets and the pull of a hole left in such a shell, so an edge that starts on one is rough.

HSE06's gap may not have fully settled, since a run with more cycles gives a slightly different one. The error bars don't cover that.



Further known sources of error: the limited number of empty bands; the electrons' incomplete convergence.

## Carrier masses of Rb3Er2Cl3O12 (S2)

The bands are VASP's, in r²SCAN, with a Hubbard U where the polymorph has one.

The values are those of state S2, which stands for the polymorph.

### The bands

The cell, in Å, is the one relaxed in r²SCAN+rVV10, with 40 atoms. Tensors below are in its Cartesian frame, directions in square brackets are the nearest short multiples of its vectors, within 8°, and k-points are fractions of its reciprocal vectors.

```
    6.2631     0.0002     0.0014
   -0.0489     6.3066     0.0027
   -1.6848    -1.0492    20.2120
```

The density was found in r²SCAN without spin–orbit coupling, in VASP, with plane waves to 500 eV on a 4×4×2 mesh. rVV10, which serves the forces, is left out. No Hubbard term is added. The moments were started parallel, which needn't be the lowest order, and the cell ended with 16.0 μB. That state is kept at every temperature. That parts the two spins' edges by 1 meV for holes and over 1.2 eV for electrons. Once heat disorders the moments both spins would count alike, which can double a band's effective density of states and add up to (k/e) ln 2 to the size of its Seebeck coefficient.

VASP printed these iterations, with the energy, its change and the residuals:

```
       N       E                     dE             d eps       ncg     rms          rms(c)
DAV:   1     0.397135702371E+04    0.39714E+04   -0.10411E+05 17040   0.136E+03
DAV:   2     0.348125312782E+03   -0.36232E+04   -0.33773E+04 23355   0.614E+02
DAV:   3    -0.482621222091E+03   -0.83075E+03   -0.78099E+03 28635   0.280E+02
DAV:   4    -0.573525671956E+03   -0.90904E+02   -0.84950E+02 30945   0.105E+02
DAV:   5    -0.580944255385E+03   -0.74186E+01   -0.70329E+01 29415   0.249E+01
DAV:   6    -0.583076843428E+03   -0.21326E+01   -0.21066E+01 31080   0.929E+00    0.842E+01
DAV:   7    -0.480889917046E+03    0.10219E+03   -0.44064E+01 26835   0.253E+01    0.608E+01
DAV:   8    -0.476906063089E+03    0.39839E+01   -0.38420E+01 29400   0.251E+01    0.363E+01
DAV:   9    -0.477149855817E+03   -0.24379E+00   -0.81881E+00 29310   0.977E+00    0.201E+01
DAV:  10    -0.476284870358E+03    0.86499E+00   -0.56563E+00 28440   0.107E+01    0.138E+01
DAV:  11    -0.476299674981E+03   -0.14805E-01   -0.14565E+00 29775   0.392E+00    0.116E+01
DAV:  12    -0.476181425576E+03    0.11825E+00   -0.11544E-01 30330   0.165E+00    0.108E+01
DAV:  13    -0.475856463590E+03    0.32496E+00   -0.23055E-01 27435   0.230E+00    0.465E+00
DAV:  14    -0.475728482557E+03    0.12798E+00   -0.20161E-01 29340   0.171E+00    0.457E+00
DAV:  15    -0.475745132216E+03   -0.16650E-01   -0.48966E-02 26145   0.789E-01    0.128E+00
DAV:  16    -0.475725489230E+03    0.19643E-01   -0.10290E-02 29880   0.406E-01    0.107E+00
DAV:  17    -0.475648346617E+03    0.77143E-01   -0.15842E-02 25200   0.756E-01    0.525E-01
DAV:  18    -0.475547002211E+03    0.10134E+00   -0.63453E-02 26655   0.141E+00    0.145E+00
DAV:  19    -0.475540464832E+03    0.65374E-02   -0.29842E-02 26235   0.492E-01    0.108E+00
DAV:  20    -0.475527031329E+03    0.13434E-01   -0.56117E-03 27255   0.405E-01    0.798E-01
DAV:  21    -0.475510913797E+03    0.16118E-01   -0.10317E-02 25800   0.609E-01    0.516E-01
DAV:  22    -0.475504425908E+03    0.64879E-02   -0.11820E-02 27600   0.514E-01    0.606E-01
DAV:  23    -0.475504515665E+03   -0.89757E-04   -0.57660E-03 25950   0.213E-01    0.479E-01
DAV:  24    -0.475503840083E+03    0.67558E-03   -0.78697E-04 25515   0.169E-01    0.290E-01
DAV:  25    -0.475503675036E+03    0.16505E-03   -0.59138E-04 23985   0.957E-02    0.164E-01
DAV:  26    -0.475503641417E+03    0.33619E-04   -0.13648E-04 16500   0.608E-02    0.136E-01
DAV:  27    -0.475503564582E+03    0.76835E-04   -0.10690E-04 16065   0.730E-02    0.104E-01
DAV:  28    -0.475503560420E+03    0.41620E-05   -0.55001E-05 14250   0.598E-02
   1 F= -.47550356E+03 E0= -.47550355E+03  d E =-.181233E-04  mag=    15.9998
```

Transport needs the bands' slopes within a few kT of each edge, which a uniform mesh smooths over where a valley is narrow. So the levels were found on an 8×8×2 mesh. No band bends sharply enough near an edge to need a finer spacing there. The mesh has 68 distinct k-points. 16 valence and 16 conduction levels come within 1.2 eV of the edges, and BoltzTraP2 fitted each by a Fourier series that reaches 93 Å in real space. The density, the levels and the fit took 6846 s on 60 CPUs (AMD EPYC).

These are the levels in eV that VASP returned at those k-points, beginning with the nearest to either edge. V1 is the highest valence level and C1 the lowest conduction level.

| k | V3 | V2 | V1 | C1 | C2 | C3 |
| --- | --- | --- | --- | --- | --- | --- |
| (0.5, 0, 0.5) | 0.7957 | 0.9611 | 0.9620 | 1.1556 | 1.1920 | 1.2795 |
| (0, 0, 0.5) | 0.7508 | 0.7939 | 0.7946 | 1.0871 | 1.1678 | 1.2766 |
| (0.5, 0, 0) | 0.7959 | 0.9610 | 0.9619 | 1.1558 | 1.1921 | 1.2797 |
| (0, 0, 0) | 0.7508 | 0.7940 | 0.7947 | 1.0872 | 1.1681 | 1.2767 |
| (0.125, 0, 0) | 0.7547 | 0.8224 | 0.8234 | 1.0949 | 1.1718 | 1.2838 |
| (0.125, 0, 0.5) | 0.7548 | 0.8225 | 0.8234 | 1.0949 | 1.1718 | 1.2837 |
| (0, 0.125, 0) | 0.7439 | 0.7819 | 0.7826 | 1.1027 | 1.1806 | 1.2871 |
| (0, 0.125, 0.5) | 0.7440 | 0.7818 | 0.7824 | 1.1027 | 1.1805 | 1.2872 |
| (0.375, 0, 0.5) | 0.7904 | 0.9386 | 0.9395 | 1.1412 | 1.1907 | 1.2886 |
| (0.375, 0, 0) | 0.7905 | 0.9384 | 0.9393 | 1.1413 | 1.1907 | 1.2888 |
| (0.125, −0.125, 0.5) | 0.7492 | 0.8221 | 0.8229 | 1.1099 | 1.1797 | 1.2968 |
| (0.125, −0.125, 0) | 0.7491 | 0.8221 | 0.8230 | 1.1100 | 1.1797 | 1.2970 |
| (0.125, 0.125, 0.5) | 0.7414 | 0.7922 | 0.7937 | 1.1105 | 1.1895 | 1.2887 |
| (0.125, 0.125, 0) | 0.7413 | 0.7922 | 0.7937 | 1.1106 | 1.1896 | 1.2887 |
| (0.25, 0, 0.5) | 0.7737 | 0.8824 | 0.8833 | 1.1156 | 1.1817 | 1.2977 |
| (0.25, 0, 0) | 0.7738 | 0.8823 | 0.8833 | 1.1157 | 1.1817 | 1.2980 |
| (0.5, 0.125, 0) | 0.7889 | 0.9239 | 0.9249 | 1.1692 | 1.2064 | 1.2845 |
| (0.5, 0.125, 0.5) | 0.7886 | 0.9237 | 0.9248 | 1.1689 | 1.2063 | 1.2840 |
| (0.375, −0.125, 0) | 0.7862 | 0.9230 | 0.9240 | 1.1526 | 1.2034 | 1.2924 |
| (0.375, −0.125, 0.5) | 0.7860 | 0.9230 | 0.9239 | 1.1525 | 1.2034 | 1.2922 |
| (0.25, −0.125, 0.5) | 0.7692 | 0.8809 | 0.8818 | 1.1289 | 1.1892 | 1.3078 |
| (0.25, −0.125, 0) | 0.7692 | 0.8809 | 0.8818 | 1.1290 | 1.1892 | 1.3081 |
| (0.25, 0.125, 0.5) | 0.7562 | 0.8327 | 0.8341 | 1.1318 | 1.2001 | 1.3011 |
| (0.25, 0.125, 0) | 0.7563 | 0.8327 | 0.8342 | 1.1319 | 1.2002 | 1.3013 |
| (0, 0.25, 0.5) | 0.7314 | 0.7403 | 0.7428 | 1.1454 | 1.2112 | 1.3147 |
| (0, 0.25, 0) | 0.7314 | 0.7403 | 0.7426 | 1.1455 | 1.2113 | 1.3147 |
| (0.125, −0.25, 0) | 0.7274 | 0.7855 | 0.7864 | 1.1515 | 1.2071 | 1.3246 |
| (0.125, −0.25, 0.5) | 0.7277 | 0.7855 | 0.7864 | 1.1515 | 1.2070 | 1.3245 |
| (0.125, 0.25, 0) | 0.7032 | 0.7533 | 0.7564 | 1.1535 | 1.2260 | 1.3069 |
| (0.125, 0.25, 0.5) | 0.7032 | 0.7533 | 0.7564 | 1.1536 | 1.2259 | 1.3069 |
| (0.375, 0.125, 0.5) | 0.7774 | 0.8849 | 0.8860 | 1.1583 | 1.2042 | 1.3000 |
| (0.375, 0.125, 0) | 0.7776 | 0.8848 | 0.8860 | 1.1584 | 1.2043 | 1.3002 |
| (0.25, −0.25, 0) | 0.7345 | 0.8277 | 0.8287 | 1.1674 | 1.2167 | 1.3306 |
| (0.25, −0.25, 0.5) | 0.7347 | 0.8279 | 0.8288 | 1.1674 | 1.2166 | 1.3304 |
| (0.25, 0.25, 0) | 0.7116 | 0.7694 | 0.7726 | 1.1747 | 1.2392 | 1.3070 |
| (0.25, 0.25, 0.5) | 0.7116 | 0.7694 | 0.7726 | 1.1749 | 1.2391 | 1.3069 |
| (0.375, −0.25, 0.5) | 0.7497 | 0.8437 | 0.8449 | 1.1872 | 1.2354 | 1.3093 |
| (0.375, −0.25, 0) | 0.7498 | 0.8437 | 0.8448 | 1.1874 | 1.2356 | 1.3096 |
| (0.375, 0.25, 0.5) | 0.7409 | 0.7916 | 0.7941 | 1.2013 | 1.2386 | 1.3072 |
| (0.375, 0.25, 0) | 0.7410 | 0.7916 | 0.7942 | 1.2014 | 1.2386 | 1.3074 |
| (0, 0.375, 0.5) | 0.6440 | 0.7662 | 0.7679 | 1.2038 | 1.2432 | 1.3380 |
| (0, 0.375, 0) | 0.6441 | 0.7662 | 0.7678 | 1.2039 | 1.2431 | 1.3381 |
| (0.5, 0.25, 0.5) | 0.7549 | 0.8259 | 0.8275 | 1.2050 | 1.2444 | 1.2930 |
| (0.5, 0.25, 0) | 0.7549 | 0.8259 | 0.8275 | 1.2053 | 1.2444 | 1.2933 |
| (0.125, −0.375, 0.5) | 0.6781 | 0.7677 | 0.7691 | 1.2074 | 1.2404 | 1.3435 |
| (0.125, −0.375, 0) | 0.6782 | 0.7677 | 0.7690 | 1.2076 | 1.2404 | 1.3437 |
| (0.125, 0.375, 0) | 0.6248 | 0.7630 | 0.7651 | 1.2111 | 1.2591 | 1.3266 |
| (0.125, 0.375, 0.5) | 0.6248 | 0.7631 | 0.7652 | 1.2113 | 1.2592 | 1.3265 |
| (0.25, −0.375, 0.5) | 0.6764 | 0.7659 | 0.7672 | 1.2169 | 1.2527 | 1.3474 |
| (0.25, −0.375, 0) | 0.6765 | 0.7659 | 0.7670 | 1.2170 | 1.2528 | 1.3476 |
| (0.25, 0.375, 0) | 0.6347 | 0.7527 | 0.7554 | 1.2310 | 1.2752 | 1.3146 |
| (0.25, 0.375, 0.5) | 0.6348 | 0.7527 | 0.7553 | 1.2312 | 1.2749 | 1.3146 |
| (0.375, −0.375, 0.5) | 0.6798 | 0.7476 | 0.7491 | 1.2313 | 1.2711 | 1.3310 |
| (0.375, −0.375, 0) | 0.6798 | 0.7477 | 0.7490 | 1.2315 | 1.2713 | 1.3311 |
| (0, 0.5, 0) | 0.6281 | 0.7830 | 0.7842 | 1.2373 | 1.2655 | 1.3216 |
| (0, 0.5, 0.5) | 0.6280 | 0.7830 | 0.7844 | 1.2373 | 1.2654 | 1.3216 |
| (0.125, 0.5, 0.5) | 0.6356 | 0.7766 | 0.7781 | 1.2402 | 1.2735 | 1.3217 |
| (0.125, 0.5, 0) | 0.6357 | 0.7767 | 0.7780 | 1.2403 | 1.2736 | 1.3217 |
| (0.25, 0.5, 0.5) | 0.6435 | 0.7543 | 0.7561 | 1.2494 | 1.2895 | 1.3223 |
| (0.5, 0.375, 0.5) | 0.6953 | 0.7193 | 0.7220 | 1.2494 | 1.2831 | 1.3060 |
| (0.25, 0.5, 0) | 0.6436 | 0.7543 | 0.7560 | 1.2495 | 1.2897 | 1.3223 |
| (0.5, 0.375, 0) | 0.6955 | 0.7194 | 0.7221 | 1.2497 | 1.2833 | 1.3062 |
| (0.375, 0.375, 0) | 0.6637 | 0.7339 | 0.7370 | 1.2584 | 1.2701 | 1.3097 |
| (0.375, 0.375, 0.5) | 0.6637 | 0.7338 | 0.7369 | 1.2584 | 1.2696 | 1.3095 |
| (0.375, 0.5, 0.5) | 0.6407 | 0.7134 | 0.7153 | 1.2630 | 1.2961 | 1.3219 |
| (0.375, 0.5, 0) | 0.6406 | 0.7134 | 0.7153 | 1.2632 | 1.2963 | 1.3219 |
| (0.5, 0.5, 0.5) | 0.6425 | 0.6707 | 0.6721 | 1.2721 | 1.2940 | 1.3195 |
| (0.5, 0.5, 0) | 0.6423 | 0.6707 | 0.6721 | 1.2725 | 1.2942 | 1.3195 |

BoltzTraP2 returned 0.9620 eV for the valence band's top and 1.0871 eV for the conduction band's bottom. Their difference is a gap of 0.125 eV, against 0.133 eV in the run that relaxed the cell, which had rVV10 and other settings. The gap is left as it is, with no hybrid's correction.

A series can swing between its points, so 40 further k-points beside the edges were calculated and kept out of the fit:

| k | V1 calculated | V1 fitted | C1 calculated | C1 fitted |
| --- | --- | --- | --- | --- |
| (−0.009, −0.005, 0.014) | 0.7948 | 0.7948 | 1.0873 | 1.0873 |
| (−0.007, 0.014, −0.079) | 0.7947 | 0.7950 | 1.0874 | 1.0874 |
| (0.024, −0.035, −0.048) | 0.7959 | 0.7966 | 1.0887 | 1.0887 |
| (0.044, 0.028, −0.205) | 0.7969 | 0.7974 | 1.0890 | 1.0890 |
| (−0.009, −0.005, −0.486) | 0.7947 | 0.7947 | 1.0871 | 1.0872 |
| (−0.007, 0.014, 0.421) | 0.7946 | 0.7949 | 1.0873 | 1.0873 |
| (0.024, −0.035, 0.452) | 0.7959 | 0.7965 | 1.0887 | 1.0887 |
| (0.044, 0.028, 0.295) | 0.7968 | 0.7973 | 1.0889 | 1.0890 |
| (−0.009, 0.12, 0.014) | 0.7851 | 0.7853 | 1.1015 | 1.1015 |
| (−0.007, 0.139, −0.079) | 0.7803 | 0.7789 | 1.1063 | 1.1063 |
| (0.024, 0.09, −0.048) | 0.7877 | 0.7890 | 1.0956 | 1.0956 |
| (0.044, 0.153, −0.205) | 0.7720 | 0.7707 | 1.1113 | 1.1113 |
| (0.116, −0.005, 0.014) | 0.8205 | 0.8206 | 1.0939 | 1.0939 |
| (0.119, 0.014, −0.079) | 0.8190 | 0.8189 | 1.0945 | 1.0944 |
| (0.149, −0.035, −0.048) | 0.8374 | 0.8379 | 1.0993 | 1.0992 |
| (0.169, 0.028, −0.205) | 0.8373 | 0.8373 | 1.1021 | 1.1020 |
| (0.116, −0.005, −0.486) | 0.8205 | 0.8205 | 1.0939 | 1.0939 |
| (0.119, 0.014, 0.421) | 0.8189 | 0.8189 | 1.0943 | 1.0944 |
| (0.149, −0.035, 0.452) | 0.8372 | 0.8379 | 1.0991 | 1.0992 |
| (0.169, 0.028, 0.295) | 0.8373 | 0.8373 | 1.1019 | 1.1020 |
| (0.366, −0.005, 0.014) | 0.9370 | 0.9370 | 1.1395 | 1.1394 |
| (0.369, 0.014, −0.079) | 0.9341 | 0.9342 | 1.1406 | 1.1406 |
| (0.399, −0.035, −0.048) | 0.9489 | 0.9488 | 1.1461 | 1.1461 |
| (0.419, 0.028, −0.205) | 0.9471 | 0.9473 | 1.1503 | 1.1504 |
| (0.366, −0.005, −0.486) | 0.9372 | 0.9371 | 1.1394 | 1.1394 |
| (0.369, 0.014, 0.421) | 0.9342 | 0.9344 | 1.1404 | 1.1405 |
| (0.399, −0.035, 0.452) | 0.9489 | 0.9489 | 1.1459 | 1.1460 |
| (0.419, 0.028, 0.295) | 0.9471 | 0.9474 | 1.1502 | 1.1504 |
| (0.491, −0.005, 0.014) | 0.9618 | 0.9618 | 1.1557 | 1.1557 |
| (0.494, 0.014, −0.079) | 0.9612 | 0.9613 | 1.1560 | 1.1559 |
| (−0.476, −0.035, −0.048) | 0.9568 | 0.9569 | 1.1565 | 1.1565 |
| (−0.456, 0.028, −0.205) | 0.9590 | 0.9590 | 1.1539 | 1.1540 |
| (0.491, −0.005, −0.486) | 0.9619 | 0.9619 | 1.1555 | 1.1555 |
| (0.494, 0.014, 0.421) | 0.9612 | 0.9613 | 1.1558 | 1.1558 |
| (−0.476, −0.035, 0.452) | 0.9568 | 0.9570 | 1.1564 | 1.1563 |
| (−0.456, 0.028, 0.295) | 0.9590 | 0.9590 | 1.1539 | 1.1539 |
| (0.491, 0.12, 0.014) | 0.9264 | 0.9264 | 1.1684 | 1.1683 |
| (0.494, 0.139, −0.079) | 0.9150 | 0.9149 | 1.1726 | 1.1724 |
| (−0.476, 0.09, −0.048) | 0.9449 | 0.9451 | 1.1613 | 1.1616 |
| (−0.456, 0.153, −0.205) | 0.9133 | 0.9133 | 1.1714 | 1.1718 |

Over all the bands, weighted by how near each level is to its edge, the root mean square miss is 0.3 meV. The series doesn't overshoot the calculated edges.

### Valleys and band edges

A valley is a minimum of a band's distance from the gap. Minima with a barrier of under 15 meV between them count as one valley, which is placed at a point of symmetry if it holds one, and its depth is that of its lowest point. These lie within 0.3 eV of their edge. Copies are those that symmetry makes, less any that are joined in that way, and more copies or bands hold more carriers at the same energy. Each band here holds one electron to a cell, since the two spins are counted apart.

| Carriers | k | Depth (eV) | Copies | Bands |
| --- | --- | --- | --- | --- |
| holes | (0.5, 0, 0.5) | 0.000 | 1 | 2 |
| holes | (0.5, 0, 0) | 0.166 | 1 | 1 |
| holes | (0.5, 0, 0.5) | 0.171 | 1 | 1 |
| holes | (0, 0.5, 0.5) | 0.177 | 1 | 2 |
| holes | (0.25, −0.333, 0) | 0.293 | 2 | 2 |
| electrons | (0, 0, 0.5) | 0.000 | 1 | 1 |
| electrons | (0, 0, 0.5) | 0.081 | 1 | 1 |
| electrons | (0, 0, 0.5) | 0.190 | 1 | 1 |
| electrons | (0.5, 0, 0.5) | 0.192 | 1 | 1 |
| electrons | (0, 0, 0.5) | 0.233 | 1 | 1 |
| electrons | (0, 0, 0.5) | 0.285 | 1 | 1 |

The highest valence band is 0.29 eV wide among the calculated points, and the lowest conduction band 0.19 eV.

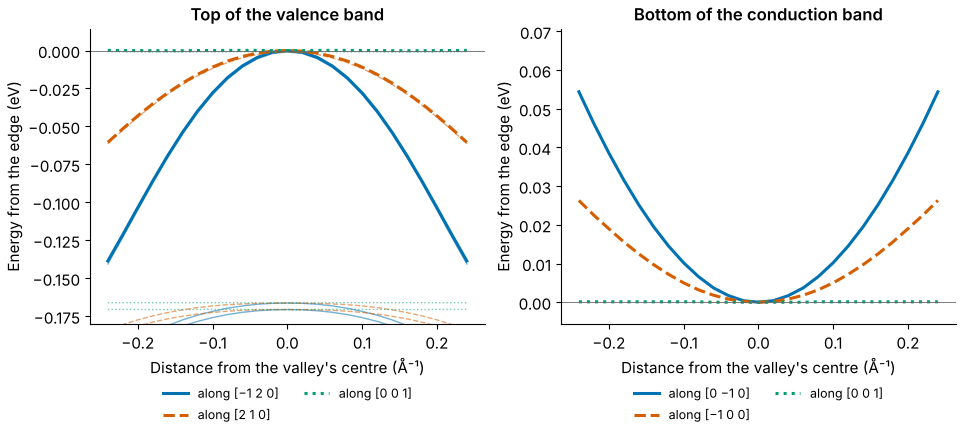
The interpolated bands of Rb3Er2Cl3O12 (S2) near each edge, in r²SCAN, along the three principal axes of that side's conductivity. Thick lines are the band at the edge, and thin ones any of the next three that come into view. The two panels have their own scales.

The band at the holes' edge, in eV from that edge, through k = (0.5, 0, 0.5):

| Distance (Å⁻¹) | Along [−1 2 0] | Along [2 1 0] | Along [0 0 1] |
| --- | --- | --- | --- |
| −0.24 | −0.1386 | −0.0605 | 0.0001 |
| −0.22 | −0.1213 | −0.0515 | 0.0000 |
| −0.20 | −0.1035 | −0.0430 | 0.0000 |
| −0.18 | −0.0860 | −0.0351 | −0.0001 |
| −0.16 | −0.0693 | −0.0279 | −0.0001 |
| −0.14 | −0.0538 | −0.0214 | −0.0001 |
| −0.12 | −0.0399 | −0.0157 | 0.0000 |
| −0.10 | −0.0279 | −0.0109 | 0.0000 |
| −0.08 | −0.0179 | −0.0069 | 0.0001 |
| −0.06 | −0.0101 | −0.0039 | 0.0001 |
| −0.04 | −0.0045 | −0.0017 | 0.0001 |
| −0.02 | −0.0011 | −0.0004 | 0.0000 |
| 0.00 | 0.0000 | 0.0000 | 0.0000 |
| 0.02 | −0.0011 | −0.0004 | 0.0000 |
| 0.04 | −0.0045 | −0.0017 | 0.0001 |
| 0.06 | −0.0101 | −0.0039 | 0.0001 |
| 0.08 | −0.0179 | −0.0069 | 0.0001 |
| 0.10 | −0.0279 | −0.0109 | 0.0000 |
| 0.12 | −0.0399 | −0.0157 | 0.0000 |
| 0.14 | −0.0538 | −0.0214 | −0.0001 |
| 0.16 | −0.0693 | −0.0279 | −0.0001 |
| 0.18 | −0.0860 | −0.0351 | −0.0001 |
| 0.20 | −0.1035 | −0.0430 | 0.0000 |
| 0.22 | −0.1213 | −0.0515 | 0.0000 |
| 0.24 | −0.1386 | −0.0605 | 0.0001 |

Its rise is its mean move away from the gap at ±0.04 Å⁻¹, and a parabola has m/mₑ = 3.81 eV Å² × k² over that rise. These masses are the fitted series' at this one point, and the next section's average over all the warm carriers.

| Along | Rise (meV) | Mass (mₑ) |
| --- | --- | --- |
| [−1 2 0] | 4.50 | 1.4 |
| [2 1 0] | 1.70 | 3.6 |
| [0 0 1] | −0.10 | flat |

The band at the electrons' edge, in eV from that edge, through k = (0, 0, 0.5):

| Distance (Å⁻¹) | Along [0 −1 0] | Along [−1 0 0] | Along [0 0 1] |
| --- | --- | --- | --- |
| −0.24 | 0.0544 | 0.0263 | 0.0001 |
| −0.22 | 0.0462 | 0.0225 | 0.0001 |
| −0.20 | 0.0386 | 0.0190 | 0.0001 |
| −0.18 | 0.0316 | 0.0156 | 0.0001 |
| −0.16 | 0.0252 | 0.0125 | 0.0001 |
| −0.14 | 0.0195 | 0.0097 | 0.0001 |
| −0.12 | 0.0145 | 0.0072 | 0.0001 |
| −0.10 | 0.0102 | 0.0050 | 0.0001 |
| −0.08 | 0.0066 | 0.0032 | 0.0001 |
| −0.06 | 0.0037 | 0.0018 | 0.0000 |
| −0.04 | 0.0017 | 0.0008 | 0.0000 |
| −0.02 | 0.0004 | 0.0002 | 0.0000 |
| 0.00 | 0.0000 | 0.0000 | 0.0000 |
| 0.02 | 0.0004 | 0.0002 | 0.0000 |
| 0.04 | 0.0017 | 0.0008 | 0.0000 |
| 0.06 | 0.0037 | 0.0018 | 0.0000 |
| 0.08 | 0.0066 | 0.0032 | 0.0001 |
| 0.10 | 0.0102 | 0.0050 | 0.0001 |
| 0.12 | 0.0145 | 0.0072 | 0.0001 |
| 0.14 | 0.0195 | 0.0097 | 0.0001 |
| 0.16 | 0.0252 | 0.0125 | 0.0001 |
| 0.18 | 0.0316 | 0.0156 | 0.0001 |
| 0.20 | 0.0386 | 0.0190 | 0.0001 |
| 0.22 | 0.0462 | 0.0225 | 0.0001 |
| 0.24 | 0.0544 | 0.0263 | 0.0001 |

Its rises and masses are found in the same way.

| Along | Rise (meV) | Mass (mₑ) |
| --- | --- | --- |
| [0 −1 0] | 1.70 | 3.6 |
| [−1 0 0] | 0.80 | 7.6 |
| [0 0 1] | 0.00 | flat |

### Effective masses

The mass that counts for conduction averages over every valley and band that the carriers occupy. With one time τ between collisions, σ = ne²τ/m, so the calculated σ/τ and n give the tensor 1/m without any knowledge of τ.

For holes at 300 K, BoltzTraP2 returned these densities and conductivities, with σ/τ in 10¹⁶ S/(m s):

| Fermi level into the band (eV) | Holes per cm³ | xx | xy | xz | yy | yz | zz |
| --- | --- | --- | --- | --- | --- | --- | --- |
| −0.240 | 1.14×10¹⁶ | 0.0102 | −0.0049 | 0.0000 | 0.0182 | 0.0000 | 0.0000 |
| −0.220 | 2.46×10¹⁶ | 0.0222 | −0.0107 | 0.0000 | 0.0395 | 0.0000 | 0.0000 |
| −0.200 | 5.34×10¹⁶ | 0.0481 | −0.0231 | 0.0000 | 0.0856 | 0.0000 | 0.0000 |
| −0.180 | 1.16×10¹⁷ | 0.1042 | −0.0501 | 0.0000 | 0.1856 | 0.0001 | 0.0000 |
| −0.160 | 2.51×10¹⁷ | 0.2257 | −0.1085 | 0.0000 | 0.4021 | 0.0002 | 0.0000 |
| −0.140 | 5.42×10¹⁷ | 0.4885 | −0.2349 | 0.0000 | 0.8705 | 0.0003 | 0.0000 |
| −0.120 | 1.17×10¹⁸ | 1.0560 | −0.5078 | 0.0000 | 1.8819 | 0.0007 | 0.0000 |
| −0.100 | 2.53×10¹⁸ | 2.2753 | −1.0940 | 0.0000 | 4.0563 | 0.0015 | 0.0000 |
| −0.080 | 5.42×10¹⁸ | 4.8694 | −2.3412 | 0.0000 | 8.6873 | 0.0033 | 0.0001 |
| −0.060 | 1.15×10¹⁹ | 10.2754 | −4.9393 | 0.0001 | 18.3598 | 0.0069 | 0.0002 |
| −0.040 | 2.37×10¹⁹ | 21.0853 | −10.1316 | 0.0002 | 37.7935 | 0.0142 | 0.0004 |
| −0.020 | 4.69×10¹⁹ | 41.1218 | −19.7452 | 0.0004 | 74.1664 | 0.0278 | 0.0007 |
| 0.000 | 8.67×10¹⁹ | 74.0040 | −35.4937 | 0.0007 | 134.9970 | 0.0508 | 0.0012 |

Between those rows, the 1.2×10¹⁹ holes per cm³ of a net doping of 10¹⁷ have this σ/τ, in the same unit:

```
   11.136763    -5.353191     0.000100
   -5.353191    19.904593     0.007463
    0.000100     0.007463     0.000189
```

Dividing by ne²/mₑ = 35.09, also in that unit, gives 1/m in 1/mₑ:

```
    0.31737    -0.15255     0.00000
   -0.15255     0.56723     0.00021
    0.00000     0.00021     0.00001
```

Its principal masses are 1.6 along [−1 2 0], 4.1 along [2 1 0] and over 30 along [0 0 1]. The conductivity mass of grains side by side is their harmonic mean, 3.39 mₑ. The Fermi level lies 0.058 eV from the edge, inside the gap, where one parabolic band of free electrons would hold 2.59×10¹⁸ per cm³. The density-of-states mass is therefore (1.25×10¹⁹/2.59×10¹⁸)^(2/3) = 2.85 mₑ.

With four different tenths of the k-points left out of the fit, though never the two at the edges, the conductivity mass is 3.387, 3.397, 3.391 and 3.387. Its largest change, 0.0061 mₑ, is taken as the error from the sampling.

For electrons at 300 K, BoltzTraP2 returned these densities and conductivities, with σ/τ in 10¹⁶ S/(m s):

| Fermi level into the band (eV) | Electrons per cm³ | xx | xy | xz | yy | yz | zz |
| --- | --- | --- | --- | --- | --- | --- | --- |
| −0.245 | 1.31×10¹⁶ | 0.0028 | 0.0001 | 0.0000 | 0.0083 | 0.0000 | 0.0000 |
| −0.225 | 2.85×10¹⁶ | 0.0061 | 0.0003 | 0.0000 | 0.0179 | 0.0000 | 0.0000 |
| −0.205 | 6.18×10¹⁶ | 0.0133 | 0.0007 | 0.0000 | 0.0388 | 0.0000 | 0.0000 |
| −0.185 | 1.34×10¹⁷ | 0.0287 | 0.0014 | 0.0000 | 0.0841 | 0.0000 | 0.0000 |
| −0.165 | 2.90×10¹⁷ | 0.0622 | 0.0031 | 0.0000 | 0.1823 | 0.0001 | 0.0000 |
| −0.145 | 6.28×10¹⁷ | 0.1347 | 0.0067 | 0.0000 | 0.3947 | 0.0002 | 0.0000 |
| −0.125 | 1.36×10¹⁸ | 0.2912 | 0.0144 | 0.0001 | 0.8538 | 0.0004 | 0.0000 |
| −0.105 | 2.93×10¹⁸ | 0.6275 | 0.0312 | 0.0001 | 1.8424 | 0.0008 | 0.0000 |
| −0.085 | 6.31×10¹⁸ | 1.3437 | 0.0672 | 0.0003 | 3.9557 | 0.0017 | 0.0000 |
| −0.065 | 1.34×10¹⁹ | 2.8378 | 0.1437 | 0.0007 | 8.4030 | 0.0037 | 0.0001 |
| −0.045 | 2.80×10¹⁹ | 5.8301 | 0.3031 | 0.0014 | 17.4730 | 0.0076 | 0.0002 |
| −0.025 | 5.66×10¹⁹ | 11.3711 | 0.6215 | 0.0027 | 34.9202 | 0.0152 | 0.0004 |

Between those rows, the 1.2×10¹⁹ electrons per cm³ of a net doping of 10¹⁷ have this σ/τ, in the same unit:

```
    2.635262     0.133279     0.000629
    0.133279     7.797797     0.003402
    0.000629     0.003402     0.000096
```

Dividing by ne²/mₑ = 35.09, also in that unit, gives 1/m in 1/mₑ:

```
    0.07509     0.00380     0.00002
    0.00380     0.22220     0.00010
    0.00002     0.00010     0.00000
```

Its principal masses are 4.5 along [0 1 0], 13 along [1 0 0] and over 30 along [0 0 1]. The conductivity mass of grains side by side is their harmonic mean, 10.1 mₑ. The Fermi level lies 0.067 eV from the edge, inside the gap, where one parabolic band of free electrons would hold 1.82×10¹⁸ per cm³. The density-of-states mass is therefore (1.25×10¹⁹/1.82×10¹⁸)^(2/3) = 3.60 mₑ.

With four different tenths of the k-points left out of the fit, though never the two at the edges, the conductivity mass is 10.09, 10.09, 10.09 and 10.09. Its largest change, 0.0040 mₑ, is taken as the error from the sampling. BoltzTraP2's four fits and sums, for both carriers, took 10 s on 4 CPUs (Intel Xeon).

Hotter carriers reach further from the edge, where a band is no longer a parabola and other valleys begin:

| Carriers | T (K) | Lightest | Middle | Heaviest | Conductivity mass | Density-of-states mass |
| --- | --- | --- | --- | --- | --- | --- |
| holes | 300 | 1.56 | 4.08 | over 30 | 3.39 | 2.85 |
| holes | 600 | 2.45 | 6.66 | over 30 | 5.37 | 2.72 |
| holes | 900 | 3.96 | 11.3 | over 30 | 8.80 | 2.89 |
| electrons | 300 | 4.50 | 13.3 | over 30 | 10.1 | 3.60 |
| electrons | 600 | 6.97 | 29.1 | over 30 | 16.9 | 3.48 |
| electrons | 900 | 11.4 | over 30 | over 30 | 28.0 | 3.49 |

### The undoped crystal

A band holds carriers as N = 2(m kT/2πħ²)^(3/2) levels at its edge would, with m the density-of-states mass above. Heat then excites nᵢ = √(N_c N_v) exp(−E_g/2kT) of each kind. The gap is 0.125 eV, as these bands have it, with no hybrid's correction, which may make nᵢ too high, and is kept at its value for atoms at rest.

| T (K) | N_c (per cm³) | N_v (per cm³) | E_g/2kT | nᵢ (per cm³) | Fermi level above the valence top (eV) |
| --- | --- | --- | --- | --- | --- |
| 300 | 1.71×10²⁰ | 1.21×10²⁰ | 2.42 | 1.28×10¹⁹ | 0.058 |
| 600 | 4.60×10²⁰ | 3.18×10²⁰ | 1.21 | 1.14×10²⁰ | 0.053 |
| 900 | 8.52×10²⁰ | 6.42×10²⁰ | 0.81 | 3.30×10²⁰ | 0.052 |

### Limits

A mass's error bar is its largest change when a tenth of the k-points is left out of the fit. That covers the sampling alone, and not the functional or the model. Heat excites so many carriers across this gap that a net doping of 10¹⁷ means 1.2×10¹⁹ holes or 1.2×10¹⁹ electrons per cm³ at 300 K, and the masses are for those. Any open shell's filling is the one in which the run settled, and wasn't compared with others. The 4f electrons are held in the core, so their levels and moments, which may trap or scatter carriers, are left out. No Boltzmann mobility is given. Moments that heat has disordered would scatter the carriers and change their bands, which this calculation leaves out. Whether the crystal can be doped is a question for its defects.

## Thermoelectric transport in Rb3Er2Cl3O12 (S2)

The bands are VASP's, in r²SCAN, with a Hubbard U where the polymorph has one.

The values are those of state S2, which stands for the polymorph. The bands, and any rates of scattering, are those of the calculation of the carriers.

### From the bands alone

The Seebeck coefficient S is the mean entropy that a carrier takes with it, over its charge. It depends on how the time between collisions changes with energy, and not on its size, so with few carriers, all of one kind, the bands nearly settle it. Rigid bands are filled to each doping. Two simple models show how much it hangs on the scattering: one time for all carriers, and a rate in proportion to the density of states, as sound waves give. σ/τ is the conductivity for each second of that one time. A mean S is tr(σS)/tr σ, in which each direction counts by its conductivity, so off-diagonal terms can put it outside the three entries shown. The second model's rate can turn the sign of S, which is that model's doing and no prediction. Where heat excites about as many carriers as the doping gives, electrons and holes cancel in S, which then hangs on the gap and on the ratio of their times.

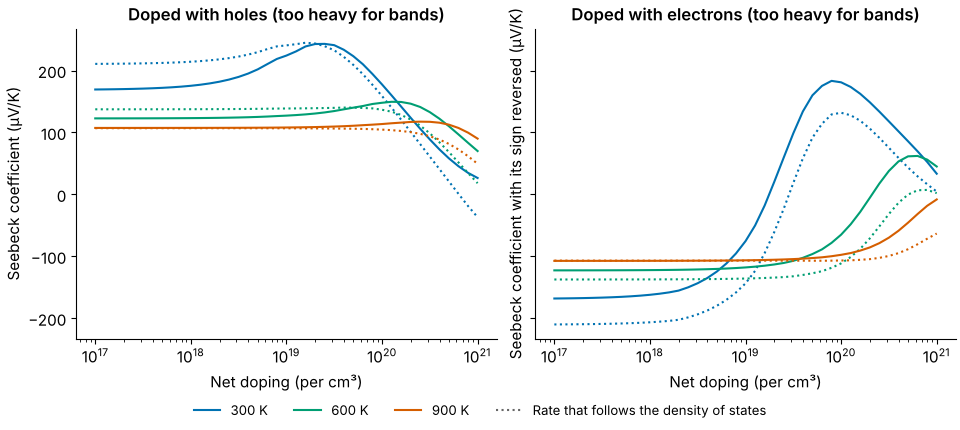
The Seebeck coefficient of Rb3Er2Cl3O12 (S2) from its bands alone, for grains side by side. Solid lines give every carrier the same time between collisions, and dotted ones a rate of scattering in proportion to the density of states. Where the carriers are too heavy for bands, the values are only formal.

With holes, which are too heavy for band transport, so that these are formal values, BoltzTraP2's sums give the following, with S in μV/K:

| T (K) | Net doping per cm³ | Fermi level into the band (eV) | S xx | S yy | S zz | Mean S | Mean S in the second model | σ/τ (S/(m s)) |
| --- | --- | --- | --- | --- | --- | --- | --- | --- |
| 300 | 10¹⁷ | −0.058 | +203 | +130 | +99 | +169 | +211 | 1.39×10¹⁷ |
| 300 | 3×10¹⁷ | −0.058 | +204 | +131 | +102 | +171 | +211 | 1.40×10¹⁷ |
| 300 | 10¹⁸ | −0.057 | +207 | +137 | +109 | +175 | +214 | 1.42×10¹⁷ |
| 300 | 3×10¹⁸ | −0.055 | +216 | +153 | +131 | +189 | +222 | 1.48×10¹⁷ |
| 300 | 10¹⁹ | −0.047 | +239 | +200 | +196 | +224 | +241 | 1.76×10¹⁷ |
| 300 | 3×10¹⁹ | −0.029 | +242 | +238 | +265 | +243 | +235 | 2.94×10¹⁷ |
| 300 | 10²⁰ | +0.006 | +170 | +183 | +257 | +178 | +159 | 8.09×10¹⁷ |
| 300 | 3×10²⁰ | +0.055 | +82 | +101 | +268 | +93 | +66 | 2.11×10¹⁸ |
| 300 | 10²¹ | +0.136 | +5 | +39 | +205 | +27 | −37 | 3.98×10¹⁸ |
| 600 | 10¹⁷ | −0.052 | +150 | +102 | +213 | +123 | +137 | 7.18×10¹⁷ |
| 600 | 3×10¹⁷ | −0.052 | +150 | +102 | +214 | +123 | +137 | 7.19×10¹⁷ |
| 600 | 10¹⁸ | −0.052 | +150 | +103 | +215 | +123 | +138 | 7.20×10¹⁷ |
| 600 | 3×10¹⁸ | −0.051 | +150 | +104 | +217 | +124 | +138 | 7.23×10¹⁷ |
| 600 | 10¹⁹ | −0.049 | +151 | +108 | +226 | +127 | +139 | 7.34×10¹⁷ |
| 600 | 3×10¹⁹ | −0.044 | +153 | +118 | +246 | +134 | +140 | 7.72×10¹⁷ |
| 600 | 10²⁰ | −0.025 | +153 | +141 | +295 | +148 | +137 | 9.36×10¹⁷ |
| 600 | 3×10²⁰ | +0.020 | +124 | +142 | +311 | +135 | +102 | 1.54×10¹⁸ |
| 600 | 10²¹ | +0.106 | +49 | +83 | +217 | +70 | +18 | 3.10×10¹⁸ |
| 900 | 10¹⁷ | −0.050 | +124 | +97 | +196 | +107 | +107 | 1.21×10¹⁸ |
| 900 | 3×10¹⁷ | −0.050 | +124 | +97 | +196 | +107 | +107 | 1.21×10¹⁸ |
| 900 | 10¹⁸ | −0.050 | +124 | +97 | +196 | +107 | +107 | 1.21×10¹⁸ |
| 900 | 3×10¹⁸ | −0.050 | +124 | +97 | +197 | +108 | +107 | 1.21×10¹⁸ |
| 900 | 10¹⁹ | −0.049 | +124 | +98 | +198 | +108 | +107 | 1.22×10¹⁸ |
| 900 | 3×10¹⁹ | −0.046 | +124 | +100 | +203 | +109 | +106 | 1.24×10¹⁸ |
| 900 | 10²⁰ | −0.035 | +124 | +107 | +216 | +114 | +105 | 1.31×10¹⁸ |
| 900 | 3×10²⁰ | −0.006 | +118 | +116 | +235 | +117 | +95 | 1.57×10¹⁸ |
| 900 | 10²¹ | +0.077 | +80 | +97 | +202 | +90 | +49 | 2.54×10¹⁸ |

With four different tenths of the k-points left out of the fit, the mean S at 300 K and 10¹⁹ holes per cm³ is +224.2, +224.2, +224.3 and +224.2.

With electrons, which are too heavy for band transport, so that these are formal values, BoltzTraP2's sums give the following, with S in μV/K:

| T (K) | Net doping per cm³ | Fermi level into the band (eV) | S xx | S yy | S zz | Mean S | Mean S in the second model | σ/τ (S/(m s)) |
| --- | --- | --- | --- | --- | --- | --- | --- | --- |
| 300 | 10¹⁷ | −0.067 | +202 | +128 | +97 | +168 | +210 | 1.38×10¹⁷ |
| 300 | 3×10¹⁷ | −0.067 | +201 | +126 | +95 | +167 | +209 | 1.38×10¹⁷ |
| 300 | 10¹⁸ | −0.066 | +198 | +121 | +88 | +162 | +206 | 1.36×10¹⁷ |
| 300 | 3×10¹⁸ | −0.064 | +186 | +102 | +62 | +145 | +195 | 1.31×10¹⁷ |
| 300 | 10¹⁹ | −0.057 | +132 | +28 | −31 | +75 | +144 | 1.22×10¹⁷ |
| 300 | 3×10¹⁹ | −0.039 | −17 | −125 | −212 | −89 | −9 | 1.33×10¹⁷ |
| 300 | 10²⁰ | −0.007 | −134 | −196 | −286 | −181 | −132 | 2.80×10¹⁷ |
| 300 | 3×10²⁰ | +0.033 | −78 | −133 | −229 | −121 | −79 | 7.14×10¹⁷ |
| 300 | 10²¹ | +0.100 | −15 | −36 | −156 | −33 | −5 | 1.57×10¹⁸ |
| 600 | 10¹⁷ | −0.073 | +150 | +102 | +213 | +123 | +137 | 7.18×10¹⁷ |
| 600 | 3×10¹⁷ | −0.073 | +150 | +102 | +213 | +123 | +137 | 7.18×10¹⁷ |
| 600 | 10¹⁸ | −0.073 | +149 | +101 | +212 | +122 | +137 | 7.17×10¹⁷ |
| 600 | 3×10¹⁸ | −0.072 | +149 | +100 | +210 | +121 | +137 | 7.14×10¹⁷ |
| 600 | 10¹⁹ | −0.070 | +148 | +96 | +201 | +118 | +136 | 7.03×10¹⁷ |
| 600 | 3×10¹⁹ | −0.065 | +143 | +84 | +175 | +108 | +133 | 6.75×10¹⁷ |
| 600 | 10²⁰ | −0.046 | +119 | +35 | +71 | +65 | +111 | 6.17×10¹⁷ |
| 600 | 3×10²⁰ | −0.004 | +35 | −56 | −134 | −34 | +36 | 6.57×10¹⁷ |
| 600 | 10²¹ | +0.079 | −28 | −48 | −168 | −45 | −2 | 1.10×10¹⁸ |
| 900 | 10¹⁷ | −0.075 | +124 | +97 | +196 | +107 | +107 | 1.21×10¹⁸ |
| 900 | 3×10¹⁷ | −0.075 | +124 | +97 | +196 | +107 | +107 | 1.21×10¹⁸ |
| 900 | 10¹⁸ | −0.075 | +124 | +97 | +196 | +107 | +107 | 1.21×10¹⁸ |
| 900 | 3×10¹⁸ | −0.075 | +124 | +97 | +195 | +107 | +107 | 1.21×10¹⁸ |
| 900 | 10¹⁹ | −0.073 | +124 | +96 | +193 | +106 | +107 | 1.20×10¹⁸ |
| 900 | 3×10¹⁹ | −0.070 | +123 | +93 | +188 | +105 | +107 | 1.18×10¹⁸ |
| 900 | 10²⁰ | −0.060 | +121 | +84 | +167 | +98 | +107 | 1.13×10¹⁸ |
| 900 | 3×10²⁰ | −0.031 | +108 | +55 | +95 | +72 | +100 | 1.02×10¹⁸ |
| 900 | 10²¹ | +0.050 | +43 | −2 | −83 | +8 | +63 | 1.00×10¹⁸ |

With four different tenths of the k-points left out of the fit, the mean S at 300 K and 10¹⁹ electrons per cm³ is +75.6, +75.2, +75.4 and +75.5.

### Limits

The error bar on a Seebeck coefficient from the bands alone is its largest change when a tenth of the k-points is left out of the fit. That covers the sampling alone, and not the functional or the model. Heat excites so many carriers across this gap that a net doping of 10¹⁷ means 1.2×10¹⁹ holes or 1.2×10¹⁹ electrons per cm³ at 300 K, and the masses are for those. No Hubbard term is added. The moments were started parallel, which needn't be the lowest order, and the cell ended with 16.0 μB. That state is kept at every temperature. That parts the two spins' edges by 1 meV for holes and over 1.2 eV for electrons. Once heat disorders the moments both spins would count alike, which can double a band's effective density of states and add up to (k/e) ln 2 to the size of its Seebeck coefficient. Any open shell's filling is the one in which the run settled, and wasn't compared with others. The 4f electrons are held in the core, so their levels and moments, which may trap or scatter carriers, are left out. No power factor is given. Moments that heat has disordered would scatter the carriers and change their bands, which this calculation leaves out. The holes are so heavy that they may hop, and the Seebeck coefficient of a band then doesn't apply. The electrons are so heavy that they may hop, and the Seebeck coefficient of a band then doesn't apply. The bands are taken as rigid, and as they are at 0 K. Whether the crystal can be doped so far, or survives these temperatures, isn't decided here.
